# Simulated properties of Co12PbO19, polymorph S8

The nominal charges in Co12PbO19 are Co +3, Pb +2 and O -2. A structure search gave the polymorphs and their orderings their names. “The learned potential” is the interatomic potential of that search. Our DFT code, like VASP, is a plane-wave DFT code. These logs supplement a report on the compound, whose other calculations supply the inputs that aren't derived here.

S8, an ordered state, as partly relaxed in r²SCAN+rVV10 with no U, in fractional coordinates:
Cm; a 9.745, b 5.607, c 22.614, α 90.0, β 101.7, γ 90.0
Co 4b 0.518 0.250 0.915
Co 4b 0.420 0.247 0.398
Co 2a 0.399 0.500 0.187
Co 2a 0.837 0.500 0.703
Co 2a 0.361 0.000 0.107
Co 4b 0.149 0.250 0.187
Co 4b 0.584 0.247 0.703
Co 2a 0.872 0.000 0.782
Co 2a 0.631 0.500 0.321
Co 2a 0.730 0.500 0.834
Co 2a 0.768 0.000 0.915
Co 2a 0.282 0.500 0.293
Co 2a 0.806 0.500 0.994
Co 2a 0.419 0.000 0.528
Co 2a 0.437 0.000 0.267
Co 2a 0.551 0.000 0.809
Co 2a 0.571 0.500 0.492
Co 2a 0.622 0.500 0.603
Co 2a 0.166 0.500 0.050
Co 2a 0.672 0.000 0.402
Pb 2a 0.782 0.000 0.586
Pb 2a 0.500 0.500 0.051
O 4b 0.597 0.745 0.441
O 2a 0.623 0.000 0.960
O 2a 0.374 0.000 0.444
O 4b 0.262 0.217 0.051
O 2a 0.613 0.500 0.958
O 4b 0.236 0.278 0.350
O 2a 0.913 0.000 0.869
O 2a 0.369 0.500 0.444
O 4b 0.523 0.722 0.547
O 2a 0.478 0.000 0.051
O 4b 0.651 0.776 0.864
O 4b 0.330 0.723 0.238
O 2a 0.203 0.000 0.144
O 2a 0.497 0.500 0.655
O 2a 0.456 0.500 0.346
O 4b 0.876 0.237 0.958
O 2a 0.928 0.500 0.864
O 2a 0.742 0.500 0.546
O 2a 0.674 0.000 0.754
O 2a 0.587 0.500 0.233
O 4b 0.451 0.776 0.754
O 2a 0.607 0.000 0.238
O 2a 0.481 0.000 0.659
O 4b 0.722 0.726 0.655
O 4b 0.466 0.263 0.144
O 2a 0.211 0.500 0.142
O 2a 0.486 0.000 0.354
O 2a 0.690 0.500 0.748
Co has 4 to 6 O at 1.79–2.04 Å; Pb has 3 or 12 O at 2.34–2.83 Å.
By those neighbours, the Co polyhedra share corners, edges and faces with one another and form a three-dimensional network; the Pb polyhedra share corners with one another and form isolated groups and sheets. All the bonds between cations and anions together form a three-dimensional network.

A calculation below may use another cell or other axes, or relax the structure again.

## Magnetism of Co12PbO19, polymorph S8

These runs look for the magnetic ground state. They fix a Hubbard U, try several fillings of the open shells, and go on to compare spin orders where there are any to compare.

Starting structure, polymorph S8, from a relaxation in r²SCAN+rVV10 that didn't meet its tolerances
atoms  volume (Å³ an atom)
64     9.451

Our DFT code, linear response in r²SCAN+U, polymorph S8, in a first state, with U in = Co 4.0 eV, cell repeated 1×1×1
Crystal: 64 atoms, lattice volume = 604.873 Å³
Co (atom 38 and its equivalents): n₀ = 6.8457, χ₀ = -0.2650 eV⁻¹, χ = -0.1019 eV⁻¹, U = 6.032 eV
Co (atom 39 and its equivalents): n₀ = 7.0964, χ₀ = -0.3635 eV⁻¹, χ = -0.1027 eV⁻¹, U = 6.986 eV
Co (atom 40 and its equivalents): n₀ = 6.8422, χ₀ = -0.2280 eV⁻¹, χ = -0.1007 eV⁻¹, U = 5.532 eV
Co (atom 41 and its equivalents): n₀ = 6.8406, χ₀ = -0.2311 eV⁻¹, χ = -0.0997 eV⁻¹, U = 5.699 eV
Co (atom 42 and its equivalents): n₀ = 6.8003, χ₀ = -0.2597 eV⁻¹, χ = -0.1000 eV⁻¹, U = 6.110 eV
Co (atom 43 and its equivalents): n₀ = 6.8451, χ₀ = -0.2402 eV⁻¹, χ = -0.1016 eV⁻¹, U = 5.666 eV
Co (atom 44 and its equivalents): n₀ = 6.8404, χ₀ = -0.2159 eV⁻¹, χ = -0.0990 eV⁻¹, U = 5.463 eV
Co (atom 45 and its equivalents): n₀ = 7.1984, χ₀ = -0.0898 eV⁻¹, χ = -0.0582 eV⁻¹, U = 6.028 eV
(the other sites' lines are left out, though they count in each element's mean)

Our DFT code, linear response in r²SCAN+U, polymorph S8, in the lowest state of the search below, with U in = Co 5.89 eV, cell repeated 1×1×1
Crystal: 64 atoms, lattice volume = 604.873 Å³
Co (atom 38 and its equivalents): n₀ = 7.1964, χ₀ = -0.2566 eV⁻¹, χ = -0.0960 eV⁻¹, U = 6.515 eV
Co (atom 39 and its equivalents): n₀ = 7.0600, χ₀ = -0.2796 eV⁻¹, χ = -0.0952 eV⁻¹, U = 6.927 eV
Co (atom 40 and its equivalents): n₀ = 7.1935, χ₀ = -0.2508 eV⁻¹, χ = -0.0959 eV⁻¹, U = 6.438 eV
Co (atom 41 and its equivalents): n₀ = 7.2010, χ₀ = -0.2402 eV⁻¹, χ = -0.0955 eV⁻¹, U = 6.311 eV
Co (atom 42 and its equivalents): n₀ = 7.1813, χ₀ = -0.2608 eV⁻¹, χ = -0.0965 eV⁻¹, U = 6.523 eV
Co (atom 43 and its equivalents): n₀ = 7.1952, χ₀ = -0.2504 eV⁻¹, χ = -0.0957 eV⁻¹, U = 6.458 eV
Co (atom 44 and its equivalents): n₀ = 7.1966, χ₀ = -0.2412 eV⁻¹, χ = -0.0960 eV⁻¹, U = 6.270 eV
Co (atom 45 and its equivalents): n₀ = 7.1783, χ₀ = -0.0734 eV⁻¹, χ = -0.0484 eV⁻¹, U = 7.009 eV
(the other sites' lines are left out, though they count in each element's mean)



Occupation-matrix control in r²SCAN+U, polymorph S8, Co with 6 electrons on many of the cell's many Co ions, over which the whole cell's energy is shared, while the others start as they last ended: 9 of 9 starts converged (the shell has 5 high-spin fillings), and the lowest 9 are listed
start                         above lowest (eV an ion)  gap (eV)  moments (μB)
↑ xz yz xy, ↓ xz yz xy        0.0000                    0.04      O |m| 0.00 to 0.22 Co |m| 0.00 to 2.51
↑ z2 xz yz xy, ↓ xz yz        0.1901                    0.00      O |m| 0.04 to 0.47 Co |m| 1.66 to 2.47
↑ xz yz x2-y2 xy, ↓ xz yz     0.1901                    0.00      O |m| 0.04 to 0.47 Co |m| 1.66 to 2.47
↑ z2 xz yz, ↓ z2 xz yz        0.2248                    0.00      O |m| 0.01 to 0.33 Co |m| 0.00 to 2.55
↑ z2 xz yz x2-y2 xy, ↓ x2-y2  0.5113                    0.00      O |m| 0.01 to 0.43 Co |m| 1.50 to 3.07
↑ z2 xz yz x2-y2 xy, ↓ yz     0.5836                    0.00      O |m| 0.08 to 0.37 Co |m| 1.46 to 3.06
↑ z2 xz yz x2-y2 xy, ↓ xz     0.5836                    0.00      O |m| 0.07 to 0.37 Co |m| 1.46 to 3.06
↑ z2 xz yz x2-y2 xy, ↓ z2     0.5854                    0.00      O |m| 0.08 to 0.37 Co |m| 1.45 to 3.07
↑ z2 xz yz x2-y2 xy, ↓ xy     0.5858                    0.00      O |m| 0.09 to 0.37 Co |m| 1.45 to 3.07

Occupation-matrix control in r²SCAN+U, polymorph S8, Co with 5 electrons on one of the cell's many Co ions, over which the whole cell's energy is shared, while the others start as they last ended: 5 of 5 starts converged (the shell has 1 high-spin filling), and the lowest 5 are listed
start                        above lowest (eV an ion)  gap (eV)  moments (μB)
↑ xz yz xy, ↓ xz yz          0.0000                    0.00      O |m| 0.03 to 0.35 Co |m| 0.00 to 3.04
↑ xz yz xy, ↓ yz xy          0.3841                    0.00      O |m| 0.01 to 0.37 Co |m| 0.05 to 3.07
↑ xz yz x2-y2 xy, ↓ xz       0.9589                    0.00      O |m| 0.02 to 0.37 Co |m| 0.05 to 3.06
↑ z2 xz yz x2-y2 xy, ↓ none  0.9851                    0.00      O |m| 0.03 to 0.37 Co |m| 0.05 to 3.06
↑ xz yz x2-y2 xy, ↓ yz       0.9983                    0.00      O |m| 0.01 to 0.37 Co |m| 0.05 to 3.05

Occupation-matrix control in r²SCAN+U, polymorph S8, Co with 7 electrons on four of the cell's many Co ions, over which the whole cell's energy is shared, while the others start as they last ended: 12 of 12 starts converged (the shell has 10 high-spin fillings), and the lowest 10 are listed
start                            above lowest (eV an ion)  gap (eV)  moments (μB)
↑ z2 xz yz x2-y2 xy, ↓ xz x2-y2  0.0000                    0.00      O |m| 0.00 to 0.37 Co |m| 0.05 to 3.07
↑ z2 xz yz x2-y2 xy, ↓ z2 yz     0.0000                    0.00      O |m| 0.00 to 0.37 Co |m| 0.05 to 3.07
↑ z2 xz yz x2-y2 xy, ↓ xz xy     0.0000                    0.00      O |m| 0.00 to 0.37 Co |m| 0.05 to 3.07
↑ z2 xz yz x2-y2 xy, ↓ x2-y2 xy  0.0002                    0.00      O |m| 0.00 to 0.37 Co |m| 0.05 to 3.07
↑ z2 xz yz x2-y2 xy, ↓ yz x2-y2  0.0002                    0.00      O |m| 0.00 to 0.37 Co |m| 0.05 to 3.07
↑ z2 xz yz x2-y2 xy, ↓ yz xy     0.0002                    0.00      O |m| 0.00 to 0.37 Co |m| 0.05 to 3.07
↑ z2 xz yz x2-y2 xy, ↓ z2 xz     0.0003                    0.00      O |m| 0.00 to 0.37 Co |m| 0.05 to 3.07
↑ z2 xz yz x2-y2 xy, ↓ xz yz     0.0003                    0.00      O |m| 0.00 to 0.37 Co |m| 0.05 to 3.07
↑ z2 xz yz x2-y2 xy, ↓ z2 x2-y2  0.0063                    0.00      O |m| 0.01 to 0.37 Co |m| 0.05 to 3.07
↑ z2 xz yz x2-y2 xy, ↓ z2 xy     0.5172                    0.00      O |m| 0.01 to 0.37 Co |m| 0.03 to 3.07

The routes to the ground state at that U, polymorph S8. Each is named for its start, which the run is free to leave. The fillings tried have the nominal charge's count of electrons, or one within an electron of it. Where none of them beat the state that the search began with, an element's lowest filling is that state's
route                          E (eV)         gap (eV)  moments (μB)
lowest of all                  -168525.81992  0.066     O |m| 0.00 to 0.26 Co |m| 0.02 to 2.95
each element's lowest filling  -168524.26053  0.044     O |m| 0.00 to 0.39 Co |m| 0.00 to 2.51
Our code's search              -168525.81992  0.066     O |m| 0.00 to 0.26 Co |m| 0.02 to 2.95
U-ramping                      not converged            none

Unlike fillings after relaxation of the cell and atoms in r²SCAN+U+D4, polymorph S8. The spin orders are calculated on filling 2
state      atoms  volume (Å³ an atom)  space group  E (eV)         gap (eV)  moments (μB)
filling 1  64     9.814                P1           -168533.33211  0.048     O |m| 0.00 to 0.37 Co |m| 0.01 to 2.94
filling 2  64     10.841               P1           -168535.10207  0.0       O |m| 0.16 to 0.47 Co |m| 1.87 to 2.54
filling 3  64     9.814                P1           -168533.33207  0.048     O |m| 0.00 to 0.37 Co |m| 0.01 to 2.94

The same in HSE06+D4, polymorph S8
state      E (eV)         gap (eV)  moments (μB)
filling 2  -168342.34272  0.0       O |m| 0.00 to 0.23 Co |m| 1.14 to 2.50
filling 1  -168353.04215  0.233     O |m| 0.00 to 0.53 Co |m| 0.01 to 2.90

The primitive cell to which the supercells and wavevectors below refer, and its spins, polymorph S8
a =  -0.0077  -5.8257   0.0041  (Å; length 5.826)
b =  -5.1537   2.9061  -0.0312  (Å; length 5.917)
c =  -0.4182   2.9285 -23.0955  (Å; length 23.284)
element  fractional position   moment (μB)
Co       0.2663 0.1136 0.9143  +2.20
Co       0.1734 0.4476 0.3959  +1.87
Co       0.8883 0.5855 0.1892  +2.25
Co       0.3430 0.9893 0.7030  +2.25
Co       0.3509 0.5921 0.1090  +2.28
Co       0.8880 0.0853 0.1888  +2.16
Co       0.3485 0.4892 0.7032  +2.23
Co       0.8788 0.9726 0.7832  +2.50
Co       0.3876 0.0853 0.1888  +2.20
Co       0.8427 0.4843 0.7034  +2.23
Co       0.1343 0.9459 0.3228  +2.53
Co       0.2329 0.6309 0.8344  +2.54
Co       0.6666 0.4456 0.3961  +1.89
Co       0.7663 0.1154 0.9146  +2.23
Co       0.7615 0.6104 0.9133  +2.22
Co       0.7790 0.2634 0.2940  +2.22
Co       0.3002 0.6035 0.9935  +2.23
Co       0.4306 0.3408 0.5277  +2.50
Co       0.4274 0.5886 0.2654  +2.52
Co       0.5553 0.3005 0.8081  +2.26
Co       0.0767 0.6663 0.4911  +2.19
Co       0.1314 0.6696 0.6015  +2.02
Co       0.6551 0.2520 0.0543  +2.34
Co       0.6747 0.9467 0.4039  +2.49

Collinear spin orders in r²SCAN+U, polymorph S8: the lowest 14 of 27, each against parallel spins in its own supercell (rows of the matrix on the primitive cell)
supercell    spins                     above parallel (meV a primitive cell)  gap (eV)
100/010/001  uuuuuuuuuuuuuuuuuduuuduu  256.226                                0.00
100/010/001  duudduduuduuuddddduddddd  1137.987                               0.00
100/010/001  duuduududduuuddudddduduu  1269.962                               0.00
100/010/001  ududddddddduuuuduuduuuuu  1323.313                               0.00
100/010/001  uddudduuduuuuuuuuduuuddd  1364.630                               0.00
100/010/001  uduuuuuduudududduuuduuud  1419.170                               0.00
100/010/001  duuduuduudduuddddudduddd  1540.896                               0.00
100/010/001  udduddduuududdudduduuudu  1546.168                               0.00
100/010/001  duduuduududuuddudduddddd  1653.768                               0.00
100/010/001  dudduuduudddudduuuuddddd  1689.908                               0.00
100/010/001  duuduuddddduuddudddududd  1719.047                               0.00
100/010/001  udduuudduduuudddduduuuuu  1786.897                               0.00
100/010/001  uuudduuuuduuuduuduuuuddu  1983.247                               0.00
100/010/001  uuuuuudddduudduuuduuduuu  2010.620                               0.00

The order that is called the lowest from here on, polymorph S8
uuuuuuuuuuuuuuuuuuuuuuuu in 100/010/001

Orders of polymorph S8 that are left out of that ranking and of the fit
supercell    spins                     above parallel (meV a primitive cell)  why
100/010/001  uudduddudduduuuduudddddu  2022.488                               A shell's filling changed, in it or in its cell's parallel start.
100/010/001  uuuduudduddduuuuuddududd  926.183                                A shell's filling changed, in it or in its cell's parallel start.
100/010/001  uuuudduudduudddududduuuu  1679.205                               A shell's filling changed, in it or in its cell's parallel start.
100/010/001  uuuduuuuuuduuuuuuddduudu  902.079                                A shell's filling changed, in it or in its cell's parallel start.
100/010/001  uuuddudduudduudddddududu  2654.264                               A shell's filling changed, in it or in its cell's parallel start.
100/010/001  dduuuuuuuddudduuuuudduuu  1644.987                               A shell's filling changed, in it or in its cell's parallel start.
100/010/001  uuuuuuuuuuuuuuuuuduuuddu  369.711                                A shell's filling changed, in it or in its cell's parallel start.

Heisenberg fit, E = −Σ J s·s′ over pairs of unit spins within 7.0 Å, polymorph S8: 27 orders, rms energy 1930.602 meV, rms miss of an order that is left out 270.960 meV
pair   distance (Å)  pairs a cell  J (meV)         error (meV)
Co–Co  2.55–2.67     2             not determined
Co–Co  2.88–3.00     41            10.860          4.628
Co–Co  3.37–3.56     64            10.064          2.566
Co–Co  3.58–3.73     21            3.026           5.311
Co–Co  3.79–3.82     5             39.026          9.034
Co–Co  4.12–4.26     3             not determined
Co–Co  4.38–4.58     4             not determined
Co–Co  4.60–4.76     3             not determined
Co–Co  4.99–5.18     65            6.477           2.839
Co–Co  5.19–5.39     49            -1.363          2.644
Co–Co  5.39–5.59     54            5.544           2.454
Co–Co  5.61–5.78     11            not determined
Co–Co  5.83–6.01     100           2.062           1.387
Co–Co  6.04–6.18     19            not determined
Co–Co  6.28–6.48     24            not determined
Co–Co  6.48–6.67     48            not determined
Co–Co  6.70–6.89     85            not determined
Co–Co  6.90–7.00     35            not determined

No Monte Carlo for polymorph S8, as the fit doesn't determine the couplings: the nearest pair's is undetermined, or its error is over half of the largest
range of the orders' energies, a spin, over k_B (K): 1.29e+03

The lowest order after its own relaxation in r²SCAN+U+D4, polymorph S8
state         atoms  volume (Å³ an atom)  space group  E (eV)         gap (eV)  moments (μB)
lowest order  64     10.841               P1           -168535.10233  0.0       O |m| 0.16 to 0.47 Co |m| 1.87 to 2.54



Our DFT code, the lowest of the runs with spin–orbit coupling, polymorph S8. Fully relativistic potentials give this energy a zero of its own.
r²SCAN+U gives a shell that isn't half full too little orbital moment, in an f shell by several times, so its orbital and total moments here are unreliable
Magnetization: |M| = 67.9394 μB,  M = (+48.0298, +48.0511, +0.0240) μB
E sigma→0 (E₀):  -168424.323913 eV
--- Hubbard shell moments (per corrected site; Tr N in electrons; μ in μ_B) ---
  shell 0 (Co): Tr N=6.7796  μ_S=(+2.2256, +2.2250, +0.0001)  μ_L=(+0.0450, +0.0367, +0.0127)  μ=(+2.2706, +2.2617, +0.0127)
  shell 1 (Co): Tr N=7.1553  μ_S=(+0.0676, +0.0943, +0.0137)  μ_L=(+0.0013, +0.0017, +0.0007)  μ=(+0.0689, +0.0960, +0.0144)
  shell 2 (Co): Tr N=6.7784  μ_S=(+2.2379, +2.2386, +0.0000)  μ_L=(+0.0420, +0.0554, +0.0102)  μ=(+2.2798, +2.2940, +0.0103)
  shell 3 (Co): Tr N=7.0744  μ_S=(+1.7051, +1.7037, -0.0017)  μ_L=(+0.0611, +0.0551, -0.0061)  μ=(+1.7662, +1.7588, -0.0077)
  shell 4 (Co): Tr N=6.7450  μ_S=(+2.2362, +2.2358, -0.0000)  μ_L=(+0.0547, +0.0533, +0.0017)  μ=(+2.2909, +2.2892, +0.0017)
  (the other shells' lines are left out)

### Limits

An order is the lowest only among the collinear ones that were tried, and on the one state of the open shells that they started from. Any temperature is for classical spins with fitted couplings. For an open f shell that isn't half filled, those leave out the shell's large anisotropy, and the temperature is no prediction.

## Thermal expansion and heat capacity of polymorph S8

The phonons here are calculated in the learned interatomic potential that was used for the structure search.

A harmonic crystal doesn't expand. A real one does because its frequencies change with strain, so that straining it can lower the phonons' free energy at the cost of some elastic energy. Two routes are taken. The first expands to first order about the static structure, which gives every direction. The second finds the least of the free energy over several volumes, which also gives the bulk modulus against temperature, but it keeps the static shape of the cell at each volume. Neither includes the change of frequency that the phonons' own amplitudes bring.

### Polymorph S8

The structure (Cm, 64 atoms) was taken from DFT and relaxed again in the learned potential, since phonons need a structure at rest in the forces that are used. Its volume went from 9.451 to 9.524 Å³ per atom, a change of 0.8%, and the furthest that an atom moved within the cell was 0.037 Å. The conventional cell is then a = 9.771, b = 5.620 and c = 22.674 Å, with α = 90.0°, β = 101.8° and γ = 90.0°.

The force constants come from moving each of the 64 atoms of the primitive cell by ±0.02 Å along three axes, in a supercell of 3456 atoms whose shortest repeat is 32.9 Å. On a mesh of 10×10×2 wave vectors, which avoids Γ, the frequencies reach 22.32 THz and average 12.83 THz. The lowest is 0.53 THz, so none is imaginary.

The mesh's modes are spread as follows, per atom of the crystal. Each mode is divided among the elements by their shares of its kinetic energy.

| Frequency (THz) | All | O | Co | Pb |
| --- | --- | --- | --- | --- |
| 0.00 to 0.74 | 0.0008 | 0.0002 | 0.0004 | 0.0002 |
| 0.74 to 1.49 | 0.0152 | 0.0016 | 0.0035 | 0.0101 |
| 1.49 to 2.23 | 0.0723 | 0.0036 | 0.0080 | 0.0607 |
| 2.23 to 2.98 | 0.0372 | 0.0062 | 0.0140 | 0.0169 |
| 2.98 to 3.72 | 0.0466 | 0.0133 | 0.0308 | 0.0025 |
| 3.72 to 4.46 | 0.0608 | 0.0177 | 0.0422 | 0.0009 |
| 4.46 to 5.21 | 0.0859 | 0.0294 | 0.0559 | 0.0006 |
| 5.21 to 5.95 | 0.1117 | 0.0318 | 0.0795 | 0.0004 |
| 5.95 to 6.70 | 0.1273 | 0.0293 | 0.0976 | 0.0003 |
| 6.70 to 7.44 | 0.1178 | 0.0297 | 0.0879 | 0.0002 |
| 7.44 to 8.18 | 0.1378 | 0.0387 | 0.0988 | 0.0003 |
| 8.18 to 8.93 | 0.1080 | 0.0318 | 0.0759 | 0.0002 |
| 8.93 to 9.67 | 0.0867 | 0.0288 | 0.0578 | 0.0001 |
| 9.67 to 10.42 | 0.0839 | 0.0263 | 0.0576 | 0.0001 |
| 10.42 to 11.16 | 0.1103 | 0.0351 | 0.0751 | 0.0001 |
| 11.16 to 11.90 | 0.0889 | 0.0279 | 0.0610 | 0.0000 |
| 11.90 to 12.65 | 0.0828 | 0.0427 | 0.0401 | 0.0000 |
| 12.65 to 13.39 | 0.0583 | 0.0286 | 0.0296 | 0.0000 |
| 13.39 to 14.14 | 0.0573 | 0.0418 | 0.0155 | 0.0000 |
| 14.14 to 14.88 | 0.0547 | 0.0423 | 0.0124 | 0.0000 |
| 14.88 to 15.62 | 0.2136 | 0.1899 | 0.0237 | 0.0000 |
| 15.62 to 16.37 | 0.2058 | 0.1802 | 0.0256 | 0.0000 |
| 16.37 to 17.11 | 0.1528 | 0.1310 | 0.0218 | 0.0000 |
| 17.11 to 17.86 | 0.2166 | 0.1836 | 0.0329 | 0.0000 |
| 17.86 to 18.60 | 0.1875 | 0.1556 | 0.0319 | 0.0000 |
| 18.60 to 19.34 | 0.1200 | 0.1023 | 0.0177 | 0.0000 |
| 19.34 to 20.09 | 0.1452 | 0.1334 | 0.0117 | 0.0000 |
| 20.09 to 20.83 | 0.1316 | 0.1203 | 0.0113 | 0.0000 |
| 20.83 to 21.58 | 0.0719 | 0.0675 | 0.0043 | 0.0000 |
| 21.58 to 22.32 | 0.0108 | 0.0105 | 0.0003 | 0.0000 |

#### Heat capacity and entropy

With x = hν/kT, a mode adds k·x²eˣ/(eˣ − 1)² to the heat capacity, k[x/(eˣ − 1) − ln(1 − e⁻ˣ)] to the entropy, and hν/2 + kT ln(1 − e⁻ˣ) to the free energy. These are averaged over the mesh, and given per atom. The mean square frequency is 195.50 THz², which corresponds to a Debye temperature of (h/k)·√(5⟨ν²⟩/3) = 866 K.

| T (K) | Free energy (meV) | Energy (meV) | Entropy (k) | Cv (k) | Cv (J/(g K)) |
| --- | --- | --- | --- | --- | --- |
| 0 | 79.57 | 79.57 | 0.0000 | 0.0000 | 0.0000 |
| 30 | 79.55 | 79.62 | 0.0269 | 0.0699 | 0.0153 |
| 40 | 79.52 | 79.70 | 0.0541 | 0.1240 | 0.0271 |
| 50 | 79.46 | 79.84 | 0.0886 | 0.1896 | 0.0414 |
| 75 | 79.15 | 80.45 | 0.2020 | 0.3894 | 0.0850 |
| 100 | 78.56 | 81.53 | 0.3444 | 0.6140 | 0.1341 |
| 125 | 77.65 | 83.11 | 0.5065 | 0.8483 | 0.1852 |
| 150 | 76.37 | 85.19 | 0.6819 | 1.0817 | 0.2362 |
| 200 | 72.64 | 90.79 | 1.0530 | 1.5061 | 0.3289 |
| 250 | 67.29 | 98.04 | 1.4270 | 1.8430 | 0.4025 |
| 300 | 60.36 | 106.55 | 1.7865 | 2.0954 | 0.4576 |
| 350 | 51.93 | 116.00 | 2.1242 | 2.2816 | 0.4982 |
| 400 | 42.09 | 126.14 | 2.4383 | 2.4198 | 0.5284 |
| 450 | 30.95 | 136.80 | 2.7296 | 2.5238 | 0.5511 |
| 500 | 18.60 | 147.85 | 2.9998 | 2.6034 | 0.5685 |
| 600 | −9.39 | 170.80 | 3.4850 | 2.7141 | 0.5927 |
| 700 | −41.29 | 194.52 | 3.9091 | 2.7850 | 0.6082 |
| 800 | −76.62 | 218.74 | 4.2843 | 2.8329 | 0.6186 |
| 900 | −115.01 | 243.30 | 4.6201 | 2.8666 | 0.6260 |
| 1000 | −156.15 | 268.11 | 4.9234 | 2.8911 | 0.6313 |

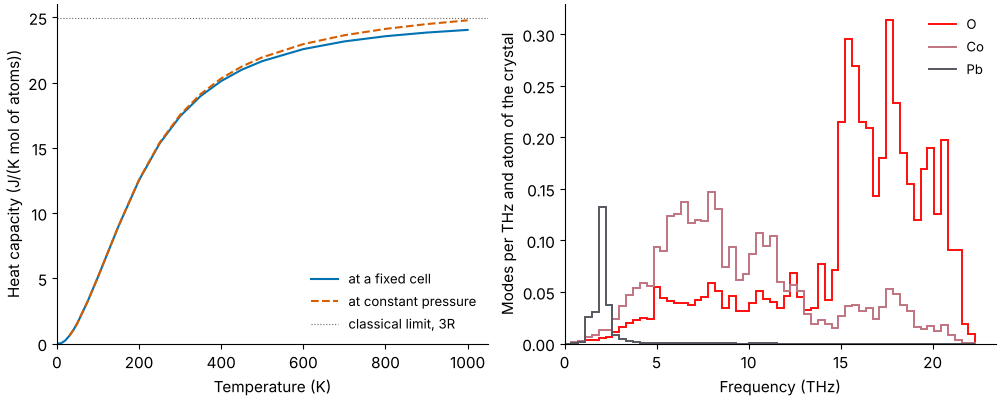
The lattice's heat capacity in S8 (left), and the density of the phonons from which it comes, divided among the elements by their shares of each mode's kinetic energy (right).

#### Stiffness

The cell was strained by ±0.6% in each of the six Voigt directions, with shears as engineering strains, and its atoms were relaxed each time. x, y and z are the Cartesian axes in which the conventional cell's unit vectors are a = (−1.000, 0.000, 0.000), b = (0.000, 1.000, 0.000), c = (0.204, 0.000, −0.979). Stresses are in GPa, and positive in tension.

| Strain | xx | yy | zz | yz | xz | xy | Energy (meV/atom) | Largest shift (Å) |
| --- | --- | --- | --- | --- | --- | --- | --- | --- |
| +xx | 1.958 | 0.923 | 0.682 | 0.000 | 0.034 | 0.000 | 0.351 | 0.024 |
| −xx | −2.013 | −0.971 | −0.708 | 0.000 | −0.036 | 0.000 | 0.357 | 0.022 |
| +yy | 0.926 | 2.019 | 0.698 | 0.000 | −0.042 | 0.000 | 0.362 | 0.022 |
| −yy | −0.967 | −2.076 | −0.724 | 0.000 | 0.042 | 0.000 | 0.369 | 0.021 |
| +zz | 0.684 | 0.701 | 1.671 | 0.000 | 0.016 | 0.000 | 0.298 | 0.019 |
| −zz | −0.699 | −0.715 | −1.633 | 0.000 | −0.017 | 0.000 | 0.293 | 0.018 |
| +yz | −0.002 | −0.002 | −0.003 | 0.518 | 0.000 | −0.039 | 0.093 | 0.012 |
| −yz | −0.002 | −0.002 | −0.003 | −0.518 | 0.000 | 0.039 | 0.093 | 0.012 |
| +xz | 0.034 | −0.044 | 0.013 | 0.000 | 0.491 | 0.000 | 0.088 | 0.015 |
| −xz | −0.036 | 0.039 | −0.019 | 0.000 | −0.490 | 0.000 | 0.088 | 0.015 |
| +xy | −0.001 | −0.002 | 0.001 | −0.039 | 0.000 | 0.509 | 0.092 | 0.021 |
| −xy | −0.001 | −0.002 | 0.001 | 0.039 | 0.000 | −0.509 | 0.091 | 0.021 |

Each column of the stiffness is the difference between two such stresses over 0.012. So C₁₁ = (1.958 − (−2.013))/0.012 = 330.9 GPa. Making the matrix symmetric and giving it the relaxed structure's symmetry changes no entry by more than 0.4 GPa.

| C (GPa) | xx | yy | zz | yz | xz | xy |
| --- | --- | --- | --- | --- | --- | --- |
| xx | 330.9 | 157.8 | 115.6 | 0.0 | 5.8 | 0.0 |
| yy | 157.8 | 341.3 | 118.2 | 0.0 | −7.0 | 0.0 |
| zz | 115.6 | 118.2 | 275.3 | 0.0 | 2.7 | 0.0 |
| yz | 0.0 | 0.0 | 0.0 | 86.4 | 0.0 | −6.5 |
| xz | 5.8 | −7.0 | 2.7 | 0.0 | 81.7 | 0.0 |
| xy | 0.0 | 0.0 | 0.0 | −6.5 | 0.0 | 84.9 |

Its least eigenvalue is 79.1 GPa, so it resists every strain. Its inverse is the compliance S, and one over the sum of S's upper left nine entries is the static bulk modulus under even pressure, 188.3 GPa.

#### Grüneisen parameters

The force constants were calculated again in each of the twelve strained cells. A mode with eigenvector e and angular frequency ω then has γᵢ = −⟨e|∂D/∂εᵢ|e⟩/(2ω²) = −∂ln ω/∂εᵢ, where D is the dynamical matrix, and its volume parameter is the mean of γ along x, y and z. The optical modes at Γ are these. Each tensor is given the relaxed structure's symmetry, since a supercell can have less. Modes within 0.005 THz share their mean. No separate long-range electric term is added to the phonons, so the splitting of longitudinal from transverse optical modes is missing at Γ and rough near it.

| Mode | THz | Mostly | γ xx | γ yy | γ zz | γ volume |
| --- | --- | --- | --- | --- | --- | --- |
| 4 | 1.37 | Pb 65% | 2.28 | 0.69 | 1.23 | 1.40 |
| 5 | 1.40 | Pb 67% | 0.13 | 2.75 | 1.03 | 1.30 |
| 6 | 1.57 | Co 52% | 2.37 | 0.84 | 2.16 | 1.79 |
| 7 | 1.59 | Co 58% | 0.40 | 1.79 | 1.67 | 1.29 |
| 8 | 1.98 | Pb 41% | 3.22 | 0.87 | 1.61 | 1.90 |
| 9 | 2.00 | Pb 48% | 0.10 | 4.67 | 1.83 | 2.20 |
| 10 | 2.16 | Pb 86% | 1.85 | 2.35 | 5.31 | 3.17 |
| 11 | 2.38 | Pb 60% | 1.81 | 2.25 | 4.41 | 2.82 |
| 12 | 2.60 | Co 41% | 2.03 | 1.00 | 1.02 | 1.35 |
| 13 | 2.61 | Co 44% | 0.48 | 1.92 | 1.13 | 1.17 |
| 14 | 3.02 | Co 52% | 0.25 | 0.74 | −0.72 | 0.09 |
| 15 | 3.23 | Co 59% | 0.02 | 0.25 | 0.58 | 0.28 |
| 16 | 3.26 | Co 62% | 0.07 | 0.23 | 0.86 | 0.39 |
| 17 | 3.82 | Co 69% | 1.46 | 0.38 | 1.47 | 1.10 |
| 18 | 3.90 | Co 68% | 0.88 | 1.22 | 1.29 | 1.13 |
| 19 | 4.12 | Co 67% | 0.79 | 1.86 | 2.27 | 1.64 |
| 20 | 4.87 | O 87% | −0.67 | −2.05 | −0.11 | −0.94 |
| 21 | 5.14 | Co 74% | 1.15 | 1.28 | 2.19 | 1.54 |
| 22 | 5.16 | Co 71% | 1.09 | 1.32 | 2.21 | 1.54 |
| 23 | 5.27 | Co 81% | 1.04 | 1.69 | −0.10 | 0.87 |
| 24 | 5.36 | O 86% | −1.95 | −1.08 | 1.91 | −0.37 |
| 25 | 5.64 | Co 67% | 0.59 | 0.01 | 0.56 | 0.39 |
| 26 | 5.68 | Co 83% | 0.98 | 1.25 | 0.75 | 0.99 |
| 27 | 5.81 | Co 86% | 0.87 | 0.92 | 2.91 | 1.56 |
| 28 | 5.85 | Co 89% | 0.83 | 0.96 | 3.45 | 1.75 |
| 29 | 6.11 | Co 91% | 1.10 | 1.19 | 4.59 | 2.29 |
| 30 | 6.14 | Co 76% | 0.86 | 0.46 | 0.92 | 0.75 |
| 31 | 6.27 | Co 85% | 1.03 | 1.31 | 0.94 | 1.10 |
| 32 | 6.32 | Co 80% | 0.79 | 0.89 | 1.11 | 0.93 |
| 33 | 6.32 | Co 84% | 0.79 | 0.89 | 1.11 | 0.93 |
| 34 | 6.42 | Co 82% | 0.83 | 1.18 | 0.34 | 0.78 |
| 35 | 6.50 | Co 81% | 0.79 | 0.65 | 1.34 | 0.92 |
| 36 | 6.54 | Co 85% | 1.20 | 1.42 | 0.98 | 1.20 |
| 37 | 6.60 | Co 82% | 0.35 | 0.33 | 0.76 | 0.48 |
| 38 | 6.64 | Co 87% | 0.66 | 1.35 | 0.88 | 0.96 |
| 39 | 6.80 | Co 71% | −0.09 | −0.23 | 0.49 | 0.06 |
| 40 | 6.83 | Co 82% | 0.80 | 1.07 | 1.13 | 1.00 |
| 41 | 7.04 | Co 78% | 0.46 | 0.24 | 0.57 | 0.42 |
| 42 | 7.12 | Co 74% | 0.02 | 0.32 | 0.04 | 0.13 |
| 43 | 7.40 | Co 77% | 0.69 | 0.76 | 0.80 | 0.75 |
| 44 | 7.43 | Co 79% | −0.01 | 0.05 | 0.60 | 0.21 |
| 45 | 7.51 | Co 76% | 1.07 | 0.77 | 0.85 | 0.89 |
| 46 | 7.56 | Co 78% | 0.72 | 0.61 | 0.57 | 0.63 |
| 47 | 7.76 | O 52% | 0.41 | −0.05 | 0.22 | 0.19 |
| 48 | 7.85 | Co 66% | 0.20 | 0.28 | 1.39 | 0.62 |
| 49 | 7.91 | Co 73% | 0.82 | 0.63 | 0.64 | 0.69 |
| 50 | 7.94 | Co 65% | 1.20 | 1.08 | 1.61 | 1.29 |
| 51 | 7.95 | Co 69% | 0.99 | 1.14 | 1.29 | 1.14 |
| 52 | 7.96 | Co 67% | 0.93 | 1.35 | 1.60 | 1.29 |
| 53 | 7.99 | Co 75% | 0.75 | 1.25 | 1.70 | 1.23 |
| 54 | 8.14 | Co 71% | 0.89 | 0.56 | 1.24 | 0.90 |
| 55 | 8.25 | Co 63% | 0.77 | 0.46 | 0.94 | 0.72 |
| 56 | 8.34 | Co 68% | 0.81 | 1.22 | 0.64 | 0.89 |
| 57 | 8.48 | Co 63% | 0.69 | 0.68 | 0.88 | 0.75 |
| 58 | 8.58 | Co 74% | 1.02 | 1.03 | 1.52 | 1.19 |
| 59 | 8.88 | O 53% | 0.80 | 0.91 | 1.34 | 1.02 |
| 60 | 8.88 | O 51% | 0.80 | 0.91 | 1.34 | 1.02 |
| 61 | 9.05 | Co 69% | 0.54 | 0.52 | 0.71 | 0.59 |
| 62 | 9.15 | Co 72% | 0.73 | 0.73 | 0.89 | 0.79 |
| 63 | 9.57 | Co 59% | 0.74 | 0.69 | 1.04 | 0.82 |
| 64 | 9.92 | Co 69% | 0.78 | 0.86 | 1.32 | 0.99 |
| 65 | 10.18 | Co 74% | 0.84 | 1.01 | 1.15 | 1.00 |
| 66 | 10.21 | Co 67% | 0.99 | 0.59 | 0.96 | 0.85 |
| 67 | 10.49 | Co 73% | 0.95 | 1.08 | 1.30 | 1.11 |
| 68 | 10.65 | Co 68% | 0.98 | 0.89 | 1.17 | 1.01 |
| 69 | 10.81 | Co 79% | 0.83 | 0.89 | 0.95 | 0.89 |
| 70 | 10.97 | Co 71% | 1.37 | 1.01 | 0.81 | 1.06 |
| 71 | 11.05 | Co 84% | 0.81 | 0.78 | 0.96 | 0.85 |
| 72 | 11.11 | Co 62% | 0.90 | 0.84 | 0.70 | 0.81 |
| 73 | 11.12 | Co 82% | 0.74 | 0.77 | 0.85 | 0.78 |
| 74 | 11.18 | Co 74% | 1.18 | 1.26 | 1.29 | 1.24 |
| 75 | 11.36 | Co 75% | 0.90 | 0.75 | 0.88 | 0.84 |
| 76 | 11.38 | Co 81% | 0.74 | 0.84 | 0.95 | 0.84 |
| 77 | 11.47 | Co 72% | 0.85 | 1.06 | 0.29 | 0.73 |
| 78 | 11.65 | O 54% | 1.41 | 0.85 | 0.58 | 0.95 |
| 79 | 11.83 | Co 88% | 1.03 | 1.12 | 0.95 | 1.04 |
| 80 | 11.84 | Co 88% | 1.12 | 1.03 | 0.98 | 1.04 |
| 81 | 11.90 | Co 78% | 0.95 | 1.02 | 1.23 | 1.07 |
| 82 | 11.91 | Co 78% | 1.02 | 0.97 | 1.23 | 1.07 |
| 83 | 12.17 | O 63% | 1.75 | 1.21 | 2.03 | 1.66 |
| 84 | 12.20 | O 66% | 1.32 | 1.64 | 2.25 | 1.73 |
| 85 | 12.22 | O 54% | 1.50 | 1.25 | 1.46 | 1.40 |
| 86 | 12.32 | O 50% | 2.17 | 1.03 | 1.36 | 1.52 |
| 87 | 12.53 | Co 63% | 1.30 | 1.58 | 1.00 | 1.29 |
| 88 | 12.65 | Co 50% | 2.04 | 1.15 | 1.51 | 1.56 |
| 89 | 12.69 | O 51% | 1.06 | 2.09 | 1.53 | 1.56 |
| 90 | 12.90 | Co 60% | 1.47 | 1.30 | 0.91 | 1.23 |
| 91 | 13.70 | O 89% | 0.89 | 1.43 | 1.50 | 1.27 |
| 92 | 13.74 | O 70% | 2.60 | 0.55 | 1.05 | 1.40 |
| 93 | 13.85 | O 90% | 1.12 | 1.52 | 1.18 | 1.27 |
| 94 | 13.97 | O 68% | 1.82 | 0.98 | 1.69 | 1.50 |
| 95 | 14.03 | Co 79% | 1.11 | 0.95 | 0.98 | 1.01 |
| 96 | 14.49 | O 91% | 1.16 | 1.15 | 1.48 | 1.26 |
| 97 | 14.53 | O 96% | 1.42 | 1.15 | 0.59 | 1.05 |
| 98 | 14.53 | O 96% | 1.13 | 1.41 | 0.58 | 1.04 |
| 99 | 14.70 | Co 69% | 1.19 | 1.17 | 1.48 | 1.28 |
| 100 | 14.86 | O 96% | 1.00 | 1.25 | 0.66 | 0.97 |
| 101 | 14.93 | O 78% | 1.41 | 1.24 | 1.14 | 1.27 |
| 102 | 14.96 | O 67% | 1.60 | 1.20 | 1.44 | 1.41 |
| 103 | 15.02 | O 84% | 1.63 | 1.15 | 1.52 | 1.44 |
| 104 | 15.03 | O 92% | 1.04 | 1.79 | 1.76 | 1.53 |
| 105 | 15.08 | O 95% | 1.01 | 1.41 | 1.13 | 1.18 |
| 106 | 15.10 | O 94% | 1.49 | 1.06 | 1.00 | 1.19 |
| 107 | 15.12 | O 84% | 1.17 | 1.35 | 1.00 | 1.17 |
| 108 | 15.13 | O 95% | 1.17 | 1.35 | 1.00 | 1.17 |
| 109 | 15.19 | O 93% | 1.03 | 1.46 | 1.30 | 1.26 |
| 110 | 15.36 | O 95% | 1.44 | 1.18 | 0.75 | 1.12 |
| 111 | 15.42 | O 96% | 1.09 | 1.06 | 1.37 | 1.17 |
| 112 | 15.47 | O 76% | 1.24 | 1.23 | 1.03 | 1.17 |
| 113 | 15.48 | O 90% | 0.99 | 1.27 | 1.40 | 1.22 |
| 114 | 15.50 | O 94% | 1.01 | 1.10 | 1.13 | 1.08 |
| 115 | 15.50 | O 95% | 1.01 | 1.10 | 1.13 | 1.08 |
| 116 | 15.55 | O 90% | 0.85 | 1.98 | 1.01 | 1.28 |
| 117 | 15.86 | O 90% | 1.16 | 1.51 | 0.80 | 1.16 |
| 118 | 15.99 | O 88% | 1.09 | 1.12 | 1.36 | 1.19 |
| 119 | 15.99 | O 88% | 1.09 | 1.12 | 1.36 | 1.19 |
| 120 | 16.07 | O 96% | 0.99 | 1.20 | 1.28 | 1.16 |
| 121 | 16.10 | O 77% | 1.29 | 1.20 | 1.21 | 1.24 |
| 122 | 16.15 | O 96% | 1.09 | 1.15 | 1.12 | 1.12 |
| 123 | 16.20 | O 86% | 1.75 | 1.33 | 1.35 | 1.48 |
| 124 | 16.24 | O 89% | 1.20 | 0.81 | −0.16 | 0.62 |
| 125 | 16.25 | O 89% | 0.89 | 0.69 | −0.62 | 0.32 |
| 126 | 16.27 | O 92% | 0.97 | 1.57 | 0.76 | 1.10 |
| 127 | 16.48 | O 86% | 1.18 | 1.06 | 1.33 | 1.19 |
| 128 | 16.55 | O 87% | 1.29 | 0.95 | 1.23 | 1.16 |
| 129 | 16.58 | O 88% | 0.95 | 1.28 | 1.19 | 1.14 |
| 130 | 16.59 | O 86% | 1.27 | 1.29 | 2.00 | 1.52 |
| 131 | 16.65 | O 87% | 0.98 | 1.48 | 1.14 | 1.20 |
| 132 | 16.66 | O 84% | 1.27 | 0.92 | 1.00 | 1.06 |
| 133 | 16.70 | O 85% | 0.86 | 1.41 | 1.00 | 1.09 |
| 134 | 16.73 | O 80% | 1.40 | 0.98 | 1.02 | 1.13 |
| 135 | 16.77 | O 84% | 1.19 | 1.51 | 1.09 | 1.26 |
| 136 | 16.87 | O 83% | 1.11 | 1.13 | 1.03 | 1.09 |
| 137 | 16.88 | O 89% | 0.90 | 1.36 | 0.93 | 1.07 |
| 138 | 17.05 | O 90% | 1.47 | 3.21 | 2.52 | 2.40 |
| 139 | 17.22 | O 76% | 0.93 | 1.95 | 0.61 | 1.16 |
| 140 | 17.29 | O 81% | 1.46 | 1.39 | 1.86 | 1.57 |
| 141 | 17.41 | O 89% | 0.80 | 0.66 | 0.87 | 0.78 |
| 142 | 17.47 | O 76% | 1.45 | 1.04 | 1.22 | 1.24 |
| 143 | 17.47 | O 74% | 1.01 | 1.62 | 1.16 | 1.26 |
| 144 | 17.50 | O 84% | 1.67 | 0.95 | 1.03 | 1.22 |
| 145 | 17.53 | O 87% | 1.66 | 1.61 | 1.76 | 1.68 |
| 146 | 17.54 | O 85% | 1.67 | 1.00 | 1.14 | 1.27 |
| 147 | 17.55 | O 86% | 0.92 | 1.72 | 1.01 | 1.22 |
| 148 | 17.61 | O 85% | 0.96 | 1.70 | 1.13 | 1.26 |
| 149 | 17.73 | O 88% | 1.61 | 1.55 | 1.78 | 1.65 |
| 150 | 17.76 | O 89% | 1.08 | 0.99 | 1.57 | 1.21 |
| 151 | 17.78 | O 92% | 3.49 | 3.33 | 4.69 | 3.84 |
| 152 | 17.78 | O 89% | 2.54 | 2.58 | 3.34 | 2.82 |
| 153 | 17.80 | O 88% | 1.91 | 1.78 | 2.16 | 1.95 |
| 154 | 17.83 | O 91% | 1.23 | 1.67 | 1.69 | 1.53 |
| 155 | 17.95 | O 89% | 0.92 | 0.94 | 0.59 | 0.82 |
| 156 | 17.95 | O 90% | 0.92 | 0.94 | 0.59 | 0.82 |
| 157 | 18.07 | O 80% | 0.83 | 0.81 | 1.28 | 0.97 |
| 158 | 18.23 | O 75% | 0.86 | 0.91 | 1.67 | 1.14 |
| 159 | 18.38 | O 80% | 0.92 | 0.67 | 0.83 | 0.81 |
| 160 | 18.41 | O 91% | 1.68 | 2.64 | 2.19 | 2.17 |
| 161 | 18.56 | O 87% | 1.61 | 1.61 | 1.62 | 1.61 |
| 162 | 18.57 | O 87% | 1.61 | 1.61 | 1.62 | 1.61 |
| 163 | 18.73 | O 83% | 1.06 | 0.96 | 0.91 | 0.98 |
| 164 | 18.90 | O 84% | 1.00 | 1.15 | 1.08 | 1.08 |
| 165 | 18.96 | O 83% | 2.74 | 2.52 | 3.42 | 2.89 |
| 166 | 18.98 | O 83% | 2.54 | 2.83 | 3.55 | 2.97 |
| 167 | 19.11 | O 89% | 2.12 | 2.33 | 1.71 | 2.05 |
| 168 | 19.29 | O 81% | 1.06 | 1.03 | 0.97 | 1.02 |
| 169 | 19.47 | O 87% | 1.03 | 1.02 | 1.14 | 1.06 |
| 170 | 19.61 | O 93% | 2.03 | 1.28 | 1.50 | 1.60 |
| 171 | 19.66 | O 93% | 1.32 | 1.90 | 1.43 | 1.55 |
| 172 | 19.70 | O 89% | 0.92 | 0.90 | 1.35 | 1.06 |
| 173 | 19.71 | O 93% | 1.38 | 1.55 | 1.30 | 1.41 |
| 174 | 19.81 | O 93% | 1.96 | 1.34 | 1.50 | 1.60 |
| 175 | 19.87 | O 89% | 1.17 | 1.27 | 1.32 | 1.25 |
| 176 | 19.93 | O 89% | 1.36 | 1.96 | 1.57 | 1.63 |
| 177 | 20.00 | O 88% | 1.01 | 0.99 | 1.34 | 1.11 |
| 178 | 20.04 | O 89% | 1.63 | 1.25 | 1.42 | 1.43 |
| 179 | 20.08 | O 90% | 1.77 | 1.28 | 1.54 | 1.53 |
| 180 | 20.10 | O 89% | 1.34 | 1.88 | 1.53 | 1.58 |
| 181 | 20.49 | O 86% | 1.48 | 1.43 | 1.32 | 1.41 |
| 182 | 20.49 | O 86% | 1.48 | 1.43 | 1.32 | 1.41 |
| 183 | 20.53 | O 86% | 1.34 | 1.66 | 1.41 | 1.47 |
| 184 | 20.61 | O 93% | 1.64 | 1.74 | 1.75 | 1.71 |
| 185 | 20.65 | O 88% | 1.40 | 1.50 | 1.38 | 1.43 |
| 186 | 20.71 | O 95% | 1.48 | 1.79 | 1.75 | 1.67 |
| 187 | 20.94 | O 95% | 1.33 | 1.40 | 1.06 | 1.26 |
| 188 | 21.10 | O 97% | 2.40 | 2.09 | 1.77 | 2.09 |
| 189 | 21.22 | O 95% | 1.57 | 1.23 | 1.01 | 1.27 |
| 190 | 21.48 | O 98% | 1.14 | 1.18 | 0.89 | 1.07 |
| 191 | 21.66 | O 97% | 1.21 | 1.12 | 0.81 | 1.05 |
| 192 | 22.33 | O 99% | 2.33 | 2.36 | 0.83 | 1.84 |

Over the whole mesh, with the branches numbered by frequency at each wave vector:

| Branch | Range (THz) | Mean γ | Its standard deviation | Heat capacity at 300 K (k) | Mostly |
| --- | --- | --- | --- | --- | --- |
| 1 | 0.53 to 1.62 | 4.94 | 1.91 | 0.996 | Pb 82% |
| 2 | 0.54 to 2.12 | 1.23 | 0.50 | 0.993 | Pb 76% |
| 3 | 0.93 to 2.13 | 3.21 | 1.73 | 0.992 | Pb 83% |
| 4 | 1.20 to 2.18 | 3.23 | 1.46 | 0.991 | Pb 87% |
| 5 | 1.22 to 2.19 | 1.96 | 0.88 | 0.991 | Pb 87% |
| 6 | 1.65 to 2.32 | 1.18 | 0.45 | 0.990 | Pb 85% |
| 7 | 1.71 to 3.60 | 0.11 | 0.94 | 0.983 | Co 59% |
| 8 | 1.95 to 4.01 | 0.29 | 0.95 | 0.980 | Co 59% |
| 9 | 2.09 to 4.09 | 0.29 | 0.65 | 0.978 | Co 61% |
| 10 | 2.18 to 4.25 | 0.63 | 1.16 | 0.976 | Co 59% |
| 11 | 2.38 to 4.29 | 0.30 | 0.55 | 0.973 | Co 64% |
| 12 | 2.63 to 4.44 | 0.27 | 0.32 | 0.971 | Co 67% |
| 13 | 2.64 to 4.55 | 0.37 | 0.32 | 0.967 | Co 67% |
| 14 | 2.95 to 4.61 | 0.34 | 0.17 | 0.964 | Co 70% |
| 15 | 3.16 to 4.78 | 0.34 | 0.27 | 0.960 | Co 67% |
| 16 | 3.22 to 4.93 | 0.43 | 0.26 | 0.957 | Co 68% |
| 17 | 3.89 to 5.00 | 0.45 | 0.27 | 0.955 | Co 71% |
| 18 | 4.11 to 5.07 | 0.43 | 0.33 | 0.952 | Co 69% |
| 19 | 4.24 to 5.15 | 0.19 | 0.44 | 0.949 | Co 60% |
| 20 | 4.85 to 5.27 | 0.03 | 0.35 | 0.946 | Co 58% |
| 21 | 5.05 to 5.37 | 0.48 | 0.40 | 0.944 | Co 66% |
| 22 | 5.10 to 5.40 | 0.64 | 0.30 | 0.942 | Co 65% |
| 23 | 5.24 to 5.54 | 0.50 | 0.34 | 0.940 | Co 64% |
| 24 | 5.35 to 5.67 | 0.69 | 0.41 | 0.937 | Co 71% |
| 25 | 5.59 to 5.77 | 0.93 | 0.42 | 0.934 | Co 74% |
| 26 | 5.67 to 5.94 | 1.05 | 0.52 | 0.932 | Co 74% |
| 27 | 5.73 to 6.00 | 0.97 | 0.52 | 0.930 | Co 75% |
| 28 | 5.84 to 6.10 | 0.90 | 0.27 | 0.928 | Co 76% |
| 29 | 5.90 to 6.17 | 0.78 | 0.22 | 0.926 | Co 75% |
| 30 | 5.97 to 6.27 | 0.78 | 0.19 | 0.924 | Co 76% |
| 31 | 6.06 to 6.36 | 0.83 | 0.20 | 0.921 | Co 76% |
| 32 | 6.18 to 6.49 | 0.78 | 0.12 | 0.919 | Co 75% |
| 33 | 6.28 to 6.57 | 0.85 | 0.12 | 0.916 | Co 77% |
| 34 | 6.34 to 6.64 | 0.85 | 0.10 | 0.914 | Co 80% |
| 35 | 6.48 to 6.71 | 0.88 | 0.09 | 0.912 | Co 80% |
| 36 | 6.53 to 6.79 | 0.90 | 0.13 | 0.910 | Co 76% |
| 37 | 6.58 to 6.98 | 0.84 | 0.10 | 0.907 | Co 76% |
| 38 | 6.67 to 7.05 | 0.80 | 0.15 | 0.905 | Co 76% |
| 39 | 6.81 to 7.13 | 0.76 | 0.15 | 0.902 | Co 74% |
| 40 | 6.84 to 7.23 | 0.75 | 0.22 | 0.900 | Co 75% |
| 41 | 7.03 to 7.31 | 0.73 | 0.22 | 0.897 | Co 74% |
| 42 | 7.12 to 7.42 | 0.75 | 0.23 | 0.895 | Co 74% |
| 43 | 7.22 to 7.55 | 0.80 | 0.19 | 0.892 | Co 73% |
| 44 | 7.32 to 7.62 | 0.81 | 0.21 | 0.889 | Co 73% |
| 45 | 7.40 to 7.82 | 0.83 | 0.18 | 0.887 | Co 75% |
| 46 | 7.48 to 7.85 | 0.91 | 0.13 | 0.884 | Co 73% |
| 47 | 7.64 to 7.95 | 0.94 | 0.20 | 0.881 | Co 71% |
| 48 | 7.73 to 8.00 | 0.95 | 0.19 | 0.879 | Co 70% |
| 49 | 7.80 to 8.10 | 0.98 | 0.15 | 0.876 | Co 70% |
| 50 | 7.89 to 8.15 | 0.99 | 0.16 | 0.874 | Co 72% |
| 51 | 7.94 to 8.24 | 1.02 | 0.13 | 0.872 | Co 72% |
| 52 | 7.96 to 8.33 | 1.03 | 0.12 | 0.870 | Co 72% |
| 53 | 8.00 to 8.37 | 1.06 | 0.15 | 0.868 | Co 72% |
| 54 | 8.12 to 8.47 | 1.07 | 0.13 | 0.865 | Co 72% |
| 55 | 8.19 to 8.53 | 1.05 | 0.15 | 0.863 | Co 72% |
| 56 | 8.30 to 8.62 | 1.02 | 0.17 | 0.860 | Co 71% |
| 57 | 8.34 to 8.80 | 0.99 | 0.13 | 0.856 | Co 67% |
| 58 | 8.51 to 8.95 | 0.99 | 0.12 | 0.853 | Co 70% |
| 59 | 8.73 to 9.04 | 0.92 | 0.15 | 0.848 | Co 68% |
| 60 | 8.85 to 9.15 | 0.89 | 0.13 | 0.844 | Co 65% |
| 61 | 8.93 to 9.21 | 0.85 | 0.11 | 0.841 | Co 67% |
| 62 | 9.04 to 9.33 | 0.86 | 0.15 | 0.837 | Co 68% |
| 63 | 9.11 to 9.66 | 0.89 | 0.12 | 0.831 | Co 62% |
| 64 | 9.29 to 9.87 | 0.86 | 0.11 | 0.826 | Co 67% |
| 65 | 9.36 to 10.19 | 0.81 | 0.10 | 0.820 | Co 69% |
| 66 | 9.46 to 10.37 | 0.86 | 0.13 | 0.816 | Co 70% |
| 67 | 9.55 to 10.57 | 0.80 | 0.13 | 0.811 | Co 70% |
| 68 | 9.66 to 10.69 | 0.82 | 0.09 | 0.807 | Co 71% |
| 69 | 9.79 to 10.76 | 0.85 | 0.07 | 0.803 | Co 69% |
| 70 | 9.96 to 10.92 | 0.85 | 0.08 | 0.799 | Co 69% |
| 71 | 10.01 to 11.01 | 0.87 | 0.07 | 0.796 | Co 71% |
| 72 | 10.21 to 11.07 | 0.87 | 0.08 | 0.793 | Co 69% |
| 73 | 10.38 to 11.10 | 0.89 | 0.08 | 0.789 | Co 67% |
| 74 | 10.48 to 11.18 | 0.90 | 0.07 | 0.787 | Co 67% |
| 75 | 10.57 to 11.37 | 0.92 | 0.07 | 0.782 | Co 68% |
| 76 | 10.72 to 11.41 | 0.98 | 0.09 | 0.778 | Co 66% |
| 77 | 10.92 to 11.47 | 1.00 | 0.11 | 0.774 | Co 68% |
| 78 | 11.02 to 11.66 | 0.92 | 0.09 | 0.770 | Co 70% |
| 79 | 11.12 to 11.81 | 0.95 | 0.10 | 0.766 | Co 73% |
| 80 | 11.16 to 11.81 | 1.00 | 0.12 | 0.764 | Co 73% |
| 81 | 11.32 to 11.88 | 1.07 | 0.13 | 0.760 | Co 66% |
| 82 | 11.40 to 11.89 | 1.01 | 0.23 | 0.754 | Co 59% |
| 83 | 11.61 to 12.17 | 1.14 | 0.17 | 0.746 | Co 62% |
| 84 | 11.95 to 12.21 | 1.19 | 0.19 | 0.740 | Co 59% |
| 85 | 12.05 to 12.34 | 1.17 | 0.31 | 0.734 | O 58% |
| 86 | 12.19 to 12.41 | 1.42 | 0.27 | 0.731 | O 56% |
| 87 | 12.30 to 12.57 | 1.38 | 0.17 | 0.726 | O 55% |
| 88 | 12.45 to 12.69 | 1.43 | 0.10 | 0.722 | Co 50% |
| 89 | 12.63 to 12.76 | 1.43 | 0.12 | 0.716 | O 52% |
| 90 | 12.69 to 12.86 | 1.36 | 0.10 | 0.714 | Co 57% |
| 91 | 12.89 to 13.70 | 1.31 | 0.26 | 0.698 | Co 52% |
| 92 | 13.00 to 13.74 | 1.46 | 0.34 | 0.693 | O 58% |
| 93 | 13.10 to 13.90 | 1.41 | 0.22 | 0.685 | O 60% |
| 94 | 13.64 to 14.02 | 1.35 | 0.10 | 0.675 | O 82% |
| 95 | 13.92 to 14.12 | 1.33 | 0.12 | 0.669 | O 80% |
| 96 | 14.02 to 14.51 | 1.37 | 0.10 | 0.662 | O 67% |
| 97 | 14.27 to 14.59 | 1.29 | 0.07 | 0.655 | O 76% |
| 98 | 14.55 to 14.83 | 1.20 | 0.06 | 0.642 | O 84% |
| 99 | 14.63 to 14.96 | 1.32 | 0.14 | 0.638 | O 85% |
| 100 | 14.72 to 15.01 | 1.36 | 0.21 | 0.635 | O 83% |
| 101 | 14.89 to 15.12 | 1.26 | 0.14 | 0.632 | O 88% |
| 102 | 14.95 to 15.21 | 1.35 | 0.17 | 0.629 | O 89% |
| 103 | 15.02 to 15.25 | 1.65 | 0.17 | 0.626 | O 90% |
| 104 | 15.04 to 15.32 | 1.55 | 0.21 | 0.624 | O 89% |
| 105 | 15.08 to 15.36 | 1.27 | 0.09 | 0.622 | O 89% |
| 106 | 15.11 to 15.43 | 1.23 | 0.06 | 0.620 | O 88% |
| 107 | 15.12 to 15.48 | 1.15 | 0.03 | 0.618 | O 92% |
| 108 | 15.14 to 15.54 | 1.14 | 0.07 | 0.617 | O 88% |
| 109 | 15.20 to 15.61 | 1.13 | 0.06 | 0.615 | O 90% |
| 110 | 15.32 to 15.62 | 1.14 | 0.05 | 0.613 | O 90% |
| 111 | 15.43 to 15.65 | 1.09 | 0.06 | 0.612 | O 90% |
| 112 | 15.45 to 15.68 | 1.14 | 0.07 | 0.610 | O 88% |
| 113 | 15.50 to 15.73 | 1.12 | 0.06 | 0.609 | O 88% |
| 114 | 15.51 to 15.77 | 1.15 | 0.04 | 0.608 | O 86% |
| 115 | 15.52 to 15.81 | 1.16 | 0.07 | 0.606 | O 86% |
| 116 | 15.55 to 15.86 | 1.16 | 0.05 | 0.603 | O 90% |
| 117 | 15.81 to 15.92 | 1.11 | 0.05 | 0.600 | O 89% |
| 118 | 15.88 to 15.98 | 1.08 | 0.05 | 0.598 | O 88% |
| 119 | 15.91 to 15.99 | 1.15 | 0.04 | 0.597 | O 88% |
| 120 | 15.95 to 16.06 | 1.13 | 0.03 | 0.596 | O 89% |
| 121 | 15.98 to 16.12 | 1.10 | 0.05 | 0.594 | O 88% |
| 122 | 16.00 to 16.15 | 1.11 | 0.04 | 0.592 | O 87% |
| 123 | 16.04 to 16.21 | 1.09 | 0.07 | 0.590 | O 87% |
| 124 | 16.17 to 16.26 | 1.12 | 0.03 | 0.587 | O 87% |
| 125 | 16.25 to 16.35 | 0.81 | 0.28 | 0.584 | O 87% |
| 126 | 16.29 to 16.40 | 0.97 | 0.09 | 0.582 | O 87% |
| 127 | 16.35 to 16.47 | 1.12 | 0.12 | 0.580 | O 85% |
| 128 | 16.40 to 16.55 | 1.02 | 0.16 | 0.579 | O 85% |
| 129 | 16.45 to 16.58 | 1.13 | 0.09 | 0.577 | O 85% |
| 130 | 16.53 to 16.66 | 1.09 | 0.13 | 0.573 | O 87% |
| 131 | 16.62 to 16.73 | 1.02 | 0.17 | 0.571 | O 86% |
| 132 | 16.66 to 16.81 | 0.91 | 0.40 | 0.568 | O 87% |
| 133 | 16.70 to 16.89 | 1.06 | 0.49 | 0.566 | O 86% |
| 134 | 16.73 to 16.95 | 1.27 | 0.20 | 0.564 | O 85% |
| 135 | 16.79 to 17.20 | 1.10 | 0.15 | 0.559 | O 85% |
| 136 | 16.88 to 17.27 | 1.07 | 0.08 | 0.555 | O 86% |
| 137 | 16.90 to 17.36 | 1.11 | 0.14 | 0.552 | O 85% |
| 138 | 17.07 to 17.43 | 1.42 | 0.42 | 0.548 | O 86% |
| 139 | 17.18 to 17.49 | 1.20 | 0.13 | 0.545 | O 81% |
| 140 | 17.29 to 17.52 | 1.33 | 0.23 | 0.543 | O 83% |
| 141 | 17.41 to 17.56 | 1.43 | 0.63 | 0.541 | O 85% |
| 142 | 17.44 to 17.59 | 1.51 | 0.58 | 0.540 | O 87% |
| 143 | 17.47 to 17.68 | 1.38 | 0.38 | 0.539 | O 86% |
| 144 | 17.49 to 17.71 | 1.53 | 0.40 | 0.537 | O 86% |
| 145 | 17.53 to 17.74 | 1.26 | 0.20 | 0.535 | O 83% |
| 146 | 17.55 to 17.76 | 1.41 | 0.32 | 0.533 | O 83% |
| 147 | 17.57 to 17.79 | 1.18 | 0.14 | 0.532 | O 84% |
| 148 | 17.62 to 17.83 | 1.15 | 0.14 | 0.530 | O 87% |
| 149 | 17.71 to 17.88 | 1.21 | 0.32 | 0.529 | O 86% |
| 150 | 17.75 to 17.99 | 1.14 | 0.17 | 0.526 | O 86% |
| 151 | 17.79 to 18.06 | 1.22 | 0.15 | 0.524 | O 85% |
| 152 | 17.81 to 18.13 | 1.31 | 0.40 | 0.522 | O 83% |
| 153 | 17.82 to 18.17 | 1.39 | 0.40 | 0.521 | O 83% |
| 154 | 17.84 to 18.19 | 1.50 | 0.47 | 0.519 | O 82% |
| 155 | 17.94 to 18.23 | 1.40 | 0.40 | 0.517 | O 81% |
| 156 | 17.96 to 18.27 | 1.20 | 0.23 | 0.516 | O 82% |
| 157 | 18.07 to 18.31 | 1.21 | 0.25 | 0.514 | O 81% |
| 158 | 18.18 to 18.36 | 1.30 | 0.38 | 0.513 | O 80% |
| 159 | 18.29 to 18.46 | 1.37 | 0.44 | 0.510 | O 83% |
| 160 | 18.36 to 18.52 | 1.67 | 0.24 | 0.508 | O 85% |
| 161 | 18.40 to 18.61 | 1.71 | 0.25 | 0.504 | O 86% |
| 162 | 18.50 to 18.66 | 1.58 | 0.36 | 0.501 | O 85% |
| 163 | 18.63 to 18.78 | 1.69 | 0.65 | 0.498 | O 83% |
| 164 | 18.67 to 18.89 | 1.83 | 0.64 | 0.496 | O 82% |
| 165 | 18.81 to 18.96 | 1.96 | 0.67 | 0.492 | O 84% |
| 166 | 18.87 to 19.04 | 1.59 | 0.54 | 0.489 | O 83% |
| 167 | 18.95 to 19.15 | 1.78 | 0.37 | 0.486 | O 86% |
| 168 | 19.06 to 19.37 | 1.65 | 0.26 | 0.482 | O 88% |
| 169 | 19.12 to 19.48 | 1.92 | 0.56 | 0.477 | O 91% |
| 170 | 19.29 to 19.60 | 1.88 | 0.57 | 0.473 | O 92% |
| 171 | 19.43 to 19.64 | 1.57 | 0.31 | 0.469 | O 93% |
| 172 | 19.49 to 19.71 | 1.46 | 0.15 | 0.467 | O 93% |
| 173 | 19.57 to 19.74 | 1.36 | 0.07 | 0.465 | O 92% |
| 174 | 19.63 to 19.81 | 1.42 | 0.11 | 0.463 | O 92% |
| 175 | 19.73 to 19.86 | 1.58 | 0.20 | 0.461 | O 91% |
| 176 | 19.79 to 19.94 | 1.49 | 0.13 | 0.459 | O 92% |
| 177 | 19.83 to 19.99 | 1.56 | 0.14 | 0.457 | O 91% |
| 178 | 19.88 to 20.05 | 1.72 | 0.10 | 0.455 | O 92% |
| 179 | 20.05 to 20.24 | 1.58 | 0.05 | 0.449 | O 91% |
| 180 | 20.09 to 20.35 | 1.63 | 0.11 | 0.447 | O 91% |
| 181 | 20.29 to 20.49 | 1.50 | 0.17 | 0.441 | O 90% |
| 182 | 20.32 to 20.56 | 1.51 | 0.19 | 0.439 | O 90% |
| 183 | 20.39 to 20.59 | 1.52 | 0.14 | 0.437 | O 91% |
| 184 | 20.49 to 20.66 | 1.71 | 0.25 | 0.434 | O 93% |
| 185 | 20.53 to 20.72 | 1.74 | 0.20 | 0.432 | O 93% |
| 186 | 20.70 to 20.81 | 1.37 | 0.14 | 0.429 | O 93% |
| 187 | 20.75 to 20.94 | 1.30 | 0.09 | 0.426 | O 91% |
| 188 | 20.81 to 21.09 | 1.52 | 0.34 | 0.425 | O 92% |
| 189 | 20.93 to 21.21 | 1.26 | 0.16 | 0.418 | O 92% |
| 190 | 21.07 to 21.48 | 1.34 | 0.36 | 0.410 | O 96% |
| 191 | 21.32 to 21.65 | 1.23 | 0.22 | 0.406 | O 96% |
| 192 | 21.38 to 22.32 | 1.77 | 0.37 | 0.399 | O 97% |

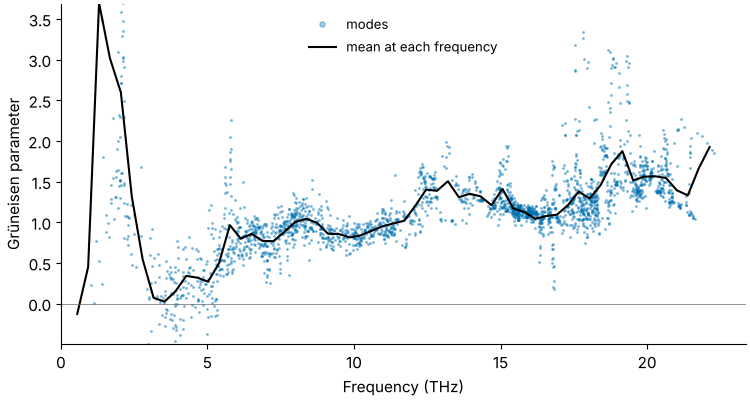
The volume Grüneisen parameters of 2,500 modes of S8 picked at random from the mesh, of which 24 lie outside the plot. A positive one softens as the crystal swells. Modes with a negative one hold 2.6% of the heat capacity at 300 K.

#### Expansion to first order

Warming at a fixed cell builds up a thermal pressure, positive in compression, whose slope with temperature is Σ c·γᵢ/V over the modes, where c is a mode's heat capacity. Letting the cell yield turns that into α = S·Σ c·γ/V. At 300 K, Cv = 2.0954 k per atom and V = 9.524 Å³ per atom, so Cv/V = 3.0374 MPa/K.

| Direction | γ, weighted by heat capacity | Thermal pressure's slope (MPa/K) | α (10⁻⁶/K) |
| --- | --- | --- | --- |
| xx | 1.027 | 3.118 | 3.88 |
| yy | 1.075 | 3.266 | 4.40 |
| zz | 1.209 | 3.672 | 9.81 |
| yz | 0.000 | 0.000 | 0.00 |
| xz | 0.034 | 0.104 | 1.04 |
| xy | 0.000 | 0.000 | 0.00 |

The first three add up to a volume coefficient of 18.1×10⁻⁶/K, and the shears are engineering strains. The tensor's principal values are 3.8, 4.4, 9.9×10⁻⁶/K. Zero-point motion alone swells the static cell by 0.88% in volume. The heat capacity at constant pressure adds T·V·α·C·α, which is 0.0130 k per atom at 300 K.

| T (K) | γ = αBV/Cv | α along a (10⁻⁶/K) | along b | along c | α volume | Volume over the static one (%) | Cp (J/(K mol of atoms)) |
| --- | --- | --- | --- | --- | --- | --- | --- |
| 30 | 2.070 | 0.05 | 0.28 | 0.74 | 1.11 | 0.885 | 0.581 |
| 40 | 1.677 | 0.07 | 0.38 | 1.09 | 1.60 | 0.887 | 1.031 |
| 50 | 1.413 | 0.10 | 0.46 | 1.42 | 2.06 | 0.889 | 1.576 |
| 75 | 1.123 | 0.24 | 0.69 | 2.28 | 3.37 | 0.895 | 3.239 |
| 100 | 1.046 | 0.54 | 1.01 | 3.18 | 4.95 | 0.906 | 5.108 |
| 125 | 1.036 | 0.95 | 1.43 | 4.11 | 6.77 | 0.920 | 7.060 |
| 150 | 1.047 | 1.44 | 1.91 | 5.06 | 8.72 | 0.940 | 9.007 |
| 200 | 1.079 | 2.41 | 2.89 | 6.83 | 12.51 | 0.993 | 12.557 |
| 250 | 1.104 | 3.24 | 3.74 | 8.27 | 15.67 | 1.064 | 15.391 |
| 300 | 1.121 | 3.88 | 4.40 | 9.36 | 18.09 | 1.148 | 17.530 |
| 350 | 1.133 | 4.37 | 4.89 | 10.17 | 19.90 | 1.243 | 19.122 |
| 400 | 1.141 | 4.73 | 5.26 | 10.78 | 21.26 | 1.347 | 20.317 |
| 450 | 1.147 | 5.00 | 5.55 | 11.23 | 22.28 | 1.456 | 21.228 |
| 500 | 1.151 | 5.21 | 5.76 | 11.58 | 23.07 | 1.569 | 21.936 |
| 600 | 1.157 | 5.51 | 6.07 | 12.07 | 24.18 | 1.806 | 22.949 |
| 700 | 1.160 | 5.70 | 6.27 | 12.39 | 24.88 | 2.051 | 23.628 |
| 800 | 1.163 | 5.83 | 6.40 | 12.60 | 25.36 | 2.303 | 24.115 |
| 900 | 1.164 | 5.92 | 6.49 | 12.75 | 25.70 | 2.558 | 24.482 |
| 1000 | 1.166 | 5.98 | 6.56 | 12.86 | 25.95 | 2.816 | 24.771 |

Under 30 K the mesh is too coarse for the few modes that count.

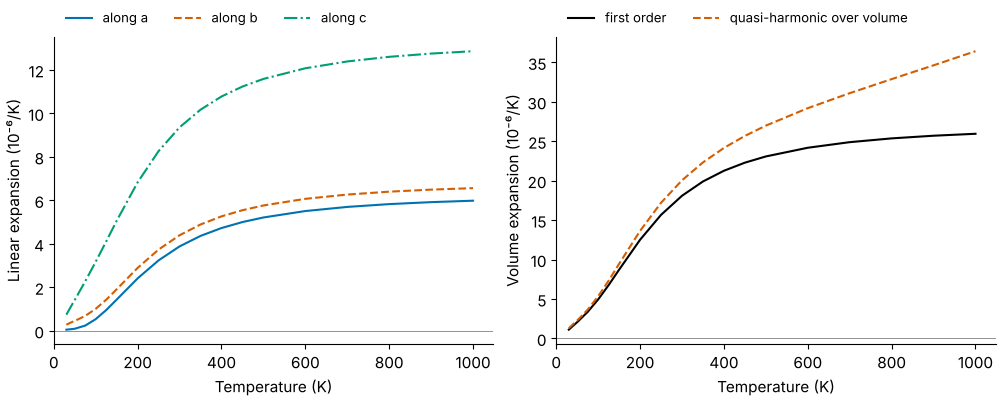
The coefficients of thermal expansion of S8, along the conventional cell's axes to first order (left) and of its volume (right). The quasi-harmonic curve ends where its least free energy leaves the volumes in the fit, or at 1,000 K.

#### The quasi-harmonic approximation over volume

At each of these volumes the cell's shape and the atoms were relaxed in the static potential, and the phonons were calculated again. Energies are in meV per atom, the static one being measured from the static minimum.

| Change (%) | Volume (Å³/atom) | Static energy | Static pressure (GPa) | Lowest mode (THz) | Mean (THz) | Phonons' free energy at 0 K | 300 K | 600 K | 900 K | In the fit |
| --- | --- | --- | --- | --- | --- | --- | --- | --- | --- | --- |
| −3.5 | 9.191 | 7.35 | 7.460 | 4.41i | 13.366 | 83.02 | 65.14 | −1.34 | −103.11 | no |
| −2.0 | 9.334 | 2.30 | 3.951 | 0.52 | 13.148 | 81.56 | 62.87 | −5.51 | −109.55 | yes |
| −1.0 | 9.429 | 0.57 | 1.917 | 0.52 | 12.985 | 80.55 | 61.63 | −7.41 | −112.22 | yes |
| 0.0 | 9.524 | 0.00 | 0.000 | 0.53 | 12.826 | 79.57 | 60.36 | −9.39 | −115.01 | yes |
| 1.0 | 9.620 | 0.55 | −1.848 | 0.53 | 12.667 | 78.58 | 59.07 | −11.43 | −117.90 | yes |
| 2.0 | 9.715 | 2.18 | −3.617 | 0.52 | 12.510 | 77.60 | 57.78 | −13.50 | −120.85 | yes |
| 3.5 | 9.858 | 6.53 | −6.108 | 0.52 | 12.278 | 76.16 | 55.81 | −16.66 | −125.35 | yes |
| 5.0 | 10.001 | 13.02 | −8.402 | 0.52 | 12.049 | 74.75 | 53.80 | −19.94 | −130.06 | yes |
| 7.0 | 10.191 | 24.68 | −11.164 | 0.45 | 11.748 | 72.88 | 50.95 | −24.72 | −136.95 | yes |
| 9.5 | 10.429 | 43.51 | −14.017 | 0.21i | 11.400 | 70.72 | 47.87 | −29.77 | −144.17 | no |

Modes that are imaginary or under 0.1 THz are left out of the sums, and take their entropy with them. So the fit uses the longest run of volumes round the static one in which a real lowest mode keeps a third of its frequency, the share that is left out changes by under 0.05%, the cell relaxed, and the results lie on smooth curves.

The static energy is fitted by a third-order Birch–Murnaghan curve, which gives the calculated pressures within 0.04 GPa, and the phonons' free energy by a parabola, which misses it at 300 K by at most 0.040 meV per atom. Their sum F is least at the equilibrium volume. There B = V·∂²F/∂V², α = (∂s/∂V)/B with s the entropy, and Cp = Cv + T·V·B·α².

| T (K) | Volume (Å³/atom) | B (GPa) | α volume (10⁻⁶/K) | The same to first order | Cp (J/(K mol of atoms)) |
| --- | --- | --- | --- | --- | --- |
| 0 | 9.6085 | 184.4 | 0.0 | 0.0 | 0.000 |
| 50 | 9.6089 | 184.0 | 2.3 | 2.1 | 1.600 |
| 75 | 9.6095 | 183.6 | 3.6 | 3.4 | 3.282 |
| 100 | 9.6106 | 183.1 | 5.3 | 4.9 | 5.176 |
| 125 | 9.6121 | 182.5 | 7.3 | 6.8 | 7.157 |
| 150 | 9.6143 | 181.9 | 9.5 | 8.7 | 9.131 |
| 200 | 9.6198 | 180.4 | 13.6 | 12.5 | 12.716 |
| 250 | 9.6271 | 178.7 | 17.2 | 15.7 | 15.563 |
| 300 | 9.6361 | 176.9 | 20.1 | 18.1 | 17.705 |
| 350 | 9.6464 | 175.1 | 22.3 | 19.9 | 19.298 |
| 400 | 9.6578 | 173.1 | 24.2 | 21.3 | 20.495 |
| 450 | 9.6698 | 171.2 | 25.7 | 22.3 | 21.411 |
| 500 | 9.6824 | 169.2 | 27.0 | 23.1 | 22.127 |
| 600 | 9.7098 | 165.2 | 29.2 | 24.2 | 23.167 |
| 700 | 9.7390 | 161.0 | 31.1 | 24.9 | 23.890 |
| 800 | 9.7703 | 156.8 | 32.9 | 25.4 | 24.437 |
| 900 | 9.8033 | 152.4 | 34.6 | 25.7 | 24.883 |
| 1000 | 9.8382 | 148.0 | 36.4 | 25.9 | 25.272 |

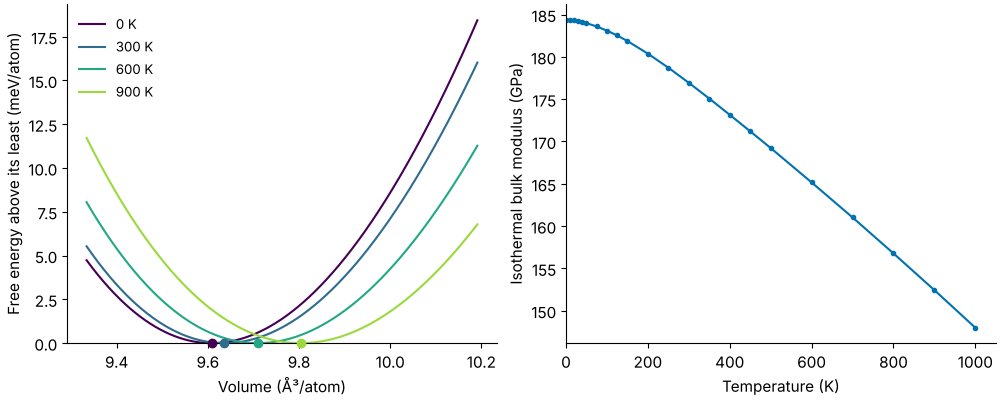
The fitted quasi-harmonic free energy of S8 against volume, each curve measured from its own lowest value, with a dot on each minimum that lies inside the range (left). The bulk modulus is the curvature at the minimum (right).

#### Error bars

The first-order calculation was repeated with a supercell of 1792 atoms, a mesh of 8×8×2 and strains of ±1.0%. Its lowest mode is 0.59 THz. At 300 K the two runs give the following.

| Run | α along a (10⁻⁶/K) | along b | along c | α volume | γ = αBV/Cv | Static B (GPa) | Cp (J/(K mol of atoms)) | Entropy (J/(K mol of atoms)) |
| --- | --- | --- | --- | --- | --- | --- | --- | --- |
| Main | 3.88 | 4.40 | 9.36 | 18.09 | 1.12 | 188.26 | 17.53 | 14.85 |
| Repeated | 3.75 | 4.20 | 9.76 | 18.21 | 1.13 | 188.22 | 17.53 | 14.85 |

The fit over volume was repeated without an outer volume.

| Fit | B (GPa) | α volume (10⁻⁶/K) |
| --- | --- | --- |
| All volumes | 176.93 | 20.05 |
| Without the smallest | 177.48 | 19.92 |
| Without the largest | 178.08 | 19.89 |

| Value | Source | Arithmetic | Change |
| --- | --- | --- | --- |
| Volume expansion, first order (10⁻⁶/K) | supercell, mesh and strain | 18.21 − 18.09 | 0.12 |
| Volume expansion, first order (10⁻⁶/K) | the two theories | 20.05 − 18.09 | 1.96 |
| Volume expansion, quasi-harmonic over volume (10⁻⁶/K) | the two theories | 18.09 − 20.05 | −1.96 |
| Volume expansion, quasi-harmonic over volume (10⁻⁶/K) | the fit's range | 19.89 − 20.05 | −0.16 |
| Grüneisen parameter, αBV/Cv | supercell, mesh and strain | 1.13 − 1.12 | 0.01 |
| Grüneisen parameter, αBV/Cv | the two theories | 1.96 × 0.0620, which is BV/Cv in 10⁶ K | 0.12 |
| Cp (J/(K mol of atoms)) | supercell, mesh and strain | 17.53 − 17.53 | 0.00 |
| Cp (J/(K mol of atoms)) | the expansion's bar | 2 × 1.96/18.09 × 0.11, which is Cp − Cv | 0.02 |
| Vibrational entropy (J/(K mol of atoms)) | supercell, mesh and strain | 14.85 − 14.85 | 0.00 |
| Static bulk modulus (GPa) | supercell, mesh and strain | 188.22 − 188.26 | −0.04 |
| Bulk modulus, quasi-harmonic over volume (GPa) | the fit's range | 178.08 − 176.93 | 1.15 |

A value's bar is the root of the sum of the squares of its changes, and at least one in the last place that is printed.

### The polymorph's values

| At 300 K | Value | Error bar | The bar covers |
| --- | --- | --- | --- |
| Volume expansion, first order (10⁻⁶/K) | 18.1 | ±2.0 | supercell, mesh and strain; the two theories |
| Volume expansion, quasi-harmonic over volume (10⁻⁶/K) | 20.1 | ±2.0 | the two theories; the fit's range |
| Grüneisen parameter, αBV/Cv | 1.12 | ±0.12 | supercell, mesh and strain; the two theories |
| Cp (J/(K mol of atoms)) | 17.53 | ±0.02 | supercell, mesh and strain; the expansion's bar |
| Vibrational entropy (J/(K mol of atoms)) | 14.85 | ±0.01 | supercell, mesh and strain |
| Static bulk modulus (GPa) | 188.3 | ±0.1 | supercell, mesh and strain |
| Bulk modulus, quasi-harmonic over volume (GPa) | 176.9 | ±1.1 | the fit's range |
| Cp (J/(g K)) | 0.460 | ±0.001 | supercell, mesh and strain; the expansion's bar |
| Debye temperature of the hot limit, from the mean square frequency (K) | 866 | not calculated | nothing |

The linear expansion of S8 at 300 K, to first order and in 10⁻⁶/K, is:

| Run | Along a | Along b | Along c | Least principal value | Middle | Greatest |
| --- | --- | --- | --- | --- | --- | --- |
| Main | 3.9 | 4.4 | 9.4 | 3.8 | 4.4 | 9.9 |
| Repeated with other settings | 3.7 | 4.2 | 9.8 | 3.7 | 4.2 | 10.3 |

As a test, six supercells were drawn from the harmonic phonons' own distribution of displacements, with zero-point motion. This is the rms force that the harmonic constants miss in them, as a share of the whole, at the first of 100, 300 and 600 K where it passes 40%. The test's supercell is smaller than the phonons', and has harmonic constants of its own. A large share need not shift an element's mean frequency much.

| T (K) | All atoms of S8 | O | Co | Pb |
| --- | --- | --- | --- | --- |
| 600 | 26% | 26% | 26% | 47% |

No bar covers anharmonicity beyond the quasi-harmonic level or the functional's error. The potential has no spins, so magnetic order, its heat capacity and its coupling to the lattice are left out. For Pb in S8 47% of the rms force isn't harmonic at 600 K, so that element's motion is rough from there. No separate long-range electric term is added to the phonons, so the splitting of longitudinal from transverse optical modes is missing at Γ and rough near it. Values above room temperature assume that the phase survives. The electrons' heat capacity is left out.

## Inelastic neutron scattering of polymorph S8

The phonons here are calculated in the learned interatomic potential that was used for the structure search.

A neutron that creates a phonon loses that phonon's energy, so the scattering at each momentum transfer Q maps the spectrum. For one mode of angular frequency ω and eigenvector e, the strength is |Σ b·exp(−Q·U·Q/2)·(Q·e)/√m|²·(n + 1)·ħ/(2ω). Σ runs over the primitive cell's N atoms, b is the natural element's coherent scattering length in pymatgen's table, U the atom's mean square displacement, m its mass and n the mode's occupation. The dynamical matrix is taken at Q with the atoms' positions in its phases, so e already holds the phase factor through which the atoms interfere. S(Q, E) is the sum of the strengths in an energy bin, averaged over the directions of Q, and divided by N and by the bin's width. Modes under 0.1 THz are left out.

### Polymorph S8

The phonons are the learned potential's, from a supercell of 3456 atoms. In each of 40 shells of Q, 0.25 1/Å thick, 100 vectors were drawn at random. The table gives S(Q, E) in thousandths of fm² per meV and atom, averaged over ranges of Q in 1/Å. Empty rows are skipped. Below the optical modes the scattering comes from few of the vectors, and is the least sure. Warming fills the low modes, but its thermal factor also weakens every one-phonon line, so the warm spectrum can lie under the cold one at high energies.

| Energy (meV) | 20 K, Q 0 to 2 | 20 K, Q 2 to 4 | 20 K, Q 4 to 6 | 20 K, Q 6 to 8 | 20 K, Q 8 to 10 | 300 K, Q 2 to 10 |
| --- | --- | --- | --- | --- | --- | --- |
| 0.0 to 2.4 | 0.0 | 0.1 | 1.3 | 4.7 | 2.7 | 19.7 |
| 2.4 to 4.8 | 0.0 | 0.9 | 5.9 | 4.8 | 8.7 | 28.7 |
| 4.8 to 7.2 | 0.6 | 4.7 | 14.3 | 27.2 | 37.8 | 70.6 |
| 7.2 to 9.6 | 1.4 | 10.8 | 28.8 | 52.5 | 81.9 | 110.6 |
| 9.6 to 12.0 | 0.3 | 2.7 | 9.3 | 16.6 | 20.5 | 30.4 |
| 12.0 to 14.4 | 0.3 | 4.1 | 13.3 | 21.4 | 30.7 | 37.7 |
| 14.4 to 16.8 | 0.3 | 4.9 | 14.5 | 26.1 | 37.8 | 40.3 |
| 16.8 to 19.2 | 0.3 | 4.3 | 12.4 | 21.0 | 30.7 | 29.9 |
| 19.2 to 21.6 | 0.4 | 8.2 | 21.1 | 36.0 | 53.2 | 45.9 |
| 21.6 to 24.0 | 0.4 | 7.3 | 18.5 | 32.6 | 47.1 | 38.2 |
| 24.0 to 26.4 | 0.4 | 5.9 | 14.9 | 27.7 | 39.1 | 30.6 |
| 26.4 to 28.8 | 0.3 | 5.4 | 13.3 | 25.7 | 36.2 | 26.9 |
| 28.8 to 31.2 | 0.4 | 5.4 | 13.6 | 26.8 | 35.8 | 26.2 |
| 31.2 to 33.6 | 0.6 | 5.8 | 15.6 | 30.2 | 40.9 | 28.0 |
| 33.6 to 36.0 | 0.6 | 4.7 | 12.1 | 23.5 | 32.7 | 21.4 |
| 36.0 to 38.4 | 0.5 | 4.3 | 10.4 | 21.2 | 30.0 | 18.7 |
| 38.4 to 40.8 | 0.3 | 2.9 | 7.5 | 14.3 | 19.5 | 12.3 |
| 40.8 to 43.2 | 0.4 | 3.4 | 7.6 | 15.3 | 22.1 | 13.1 |
| 43.2 to 45.6 | 0.5 | 4.0 | 9.4 | 18.8 | 27.4 | 15.6 |
| 45.6 to 48.0 | 0.4 | 3.1 | 7.3 | 15.2 | 21.4 | 12.3 |
| 48.0 to 50.4 | 0.4 | 2.4 | 5.9 | 12.4 | 17.2 | 9.7 |
| 50.4 to 52.8 | 0.7 | 5.1 | 12.6 | 23.3 | 35.5 | 19.4 |
| 52.8 to 55.2 | 0.3 | 1.8 | 4.5 | 8.8 | 13.8 | 7.3 |
| 55.2 to 57.6 | 0.3 | 2.5 | 6.3 | 11.8 | 17.0 | 9.2 |
| 57.6 to 60.0 | 0.4 | 3.5 | 8.7 | 15.7 | 24.4 | 12.8 |
| 60.0 to 62.4 | 0.4 | 6.0 | 15.9 | 27.2 | 42.5 | 22.6 |
| 62.4 to 64.8 | 1.2 | 14.7 | 38.9 | 71.5 | 105.4 | 56.8 |
| 64.8 to 67.2 | 2.1 | 12.5 | 32.1 | 58.3 | 89.6 | 47.2 |
| 67.2 to 69.6 | 1.2 | 10.1 | 26.5 | 47.6 | 72.0 | 38.1 |
| 69.6 to 72.0 | 0.9 | 5.9 | 15.8 | 27.8 | 45.6 | 22.9 |
| 72.0 to 74.4 | 2.4 | 12.6 | 33.7 | 61.0 | 98.4 | 49.3 |
| 74.4 to 76.8 | 1.7 | 9.1 | 23.7 | 43.3 | 70.5 | 34.9 |
| 76.8 to 79.2 | 1.1 | 6.6 | 16.3 | 29.1 | 46.0 | 23.1 |
| 79.2 to 81.6 | 1.0 | 5.9 | 15.7 | 28.3 | 45.0 | 22.4 |
| 81.6 to 84.0 | 0.9 | 6.2 | 16.5 | 29.7 | 48.2 | 23.8 |
| 84.0 to 86.4 | 1.6 | 6.9 | 18.5 | 35.1 | 53.9 | 26.9 |
| 86.4 to 88.8 | 0.9 | 2.8 | 7.8 | 15.2 | 23.5 | 11.5 |
| 88.8 to 91.2 | 0.3 | 0.9 | 2.4 | 4.4 | 6.1 | 3.2 |
| 91.2 to 93.6 | 0.1 | 0.1 | 0.4 | 0.7 | 1.0 | 0.5 |

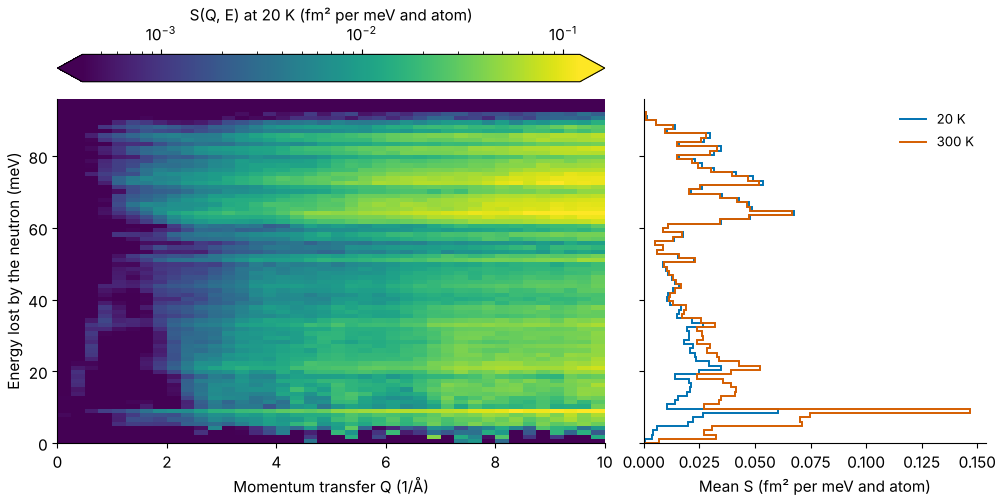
The coherent one-phonon scattering by a powder of S8 at 20 K (left, on a logarithmic scale), and its mean over Q from 2 to 10 1/Å at two temperatures (right). The speckle comes from sampling 100 vectors in each shell of Q.

These are the peaks of the mean spectrum at 20 K. A peak is a bin, 1.20 meV wide, that stands over three combined standard errors above the dip between it and any higher one. The search starts after the first bin that lies wholly above 0.1 THz, and at most the ten highest are listed.

| Energy (meV) | THz | S (fm² per meV and atom) | Standard error of S over ten batches of directions |
| --- | --- | --- | --- |
| 9.0 | 2.18 | 0.0604 | ±0.0008 |
| 16.2 | 3.92 | 0.0211 | ±0.0007 |
| 21.0 | 5.08 | 0.0347 | ±0.0008 |
| 27.0 | 6.53 | 0.0223 | ±0.0004 |
| 33.0 | 7.98 | 0.0267 | ±0.0004 |
| 51.0 | 12.33 | 0.0227 | ±0.0003 |
| 64.2 | 15.52 | 0.0673 | ±0.0004 |
| 72.6 | 17.55 | 0.0538 | ±0.0005 |
| 82.2 | 19.87 | 0.0346 | ±0.0003 |
| 85.8 | 20.74 | 0.0299 | ±0.0003 |

### Limits

As a test, six supercells were drawn from the harmonic phonons' own distribution of displacements, with zero-point motion. This is the rms force that the harmonic constants miss in them, as a share of the whole, at the first of 100, 300 and 600 K where it passes 40%. The test's supercell is smaller than the phonons', and has harmonic constants of its own. A large share need not shift an element's mean frequency much.

| T (K) | All atoms of S8 | O | Co | Pb |
| --- | --- | --- | --- | --- |
| 600 | 26% | 26% | 26% | 47% |

The bars cover the sampling alone. Incoherent scattering, absorption, scattering by several phonons and the modes' widths are left out, as is which Q and E an instrument can reach. For Pb in S8 47% of the rms force isn't harmonic at 600 K, so that element's motion is rough from there. No separate long-range electric term is added to the phonons, so the splitting of longitudinal from transverse optical modes is missing at Γ and rough near it. The potential has no spins, and magnetic scattering is left out.

## Powder patterns and thermal motion of polymorph S8

DFT here is VASP in r²SCAN+rVV10.

The phonons here are calculated in the learned interatomic potential that was used for the structure search.

A powder pattern is how a laboratory would recognise the phase. The lines' places follow from the cell by Bragg's law, λ = 2d sin θ, and their strengths from the structure factor F = Σ f·exp(−2π² g·U·g)·exp(2πi g·r), summed over the atoms. Here g is the reciprocal vector of length 1/d, r an atom's place, U its tensor of mean square displacements, and f its scattering strength. For X-rays f starts at the atomic number and falls with sin θ/λ, and for neutrons it's a fixed length, which doesn't grow with the atomic number. Both come from standard tables for neutral, natural atoms. The wavelength is set to λ = 1.5406 Å (copper Kα₁) throughout.

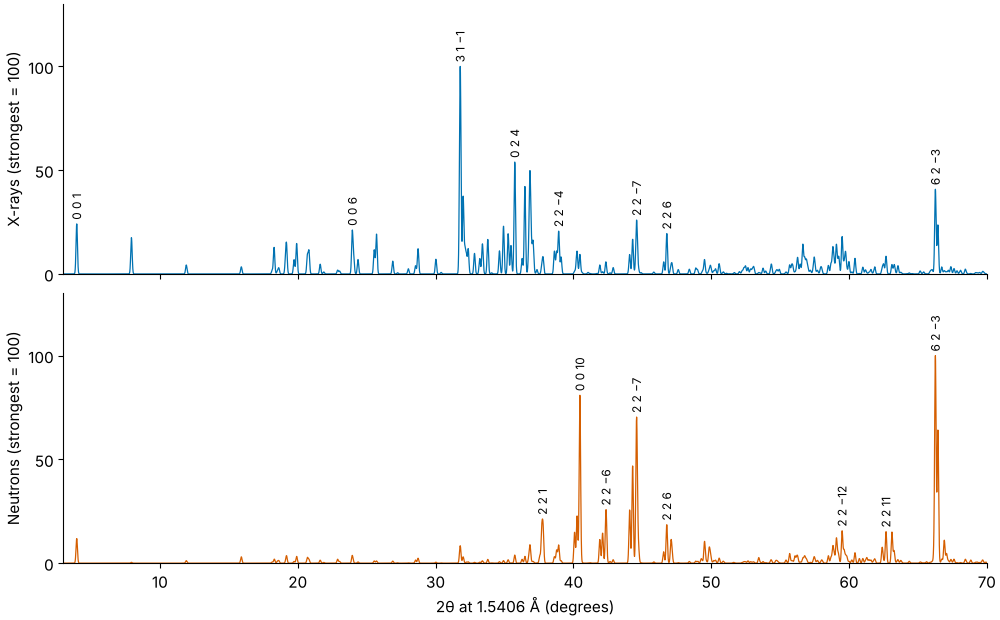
The calculated powder pattern of S8, for X-rays (top) and neutrons (bottom). Lines are given a full width of 0.12°, and some strong peaks are labelled, in the conventional cell of S8, by the reflection that adds the most at their top.

### Polymorph S8

DFT's static cell, in Cm, has a = 9.745, b = 5.607 and c = 22.614 Å, with α = 90.0°, β = 101.7° and γ = 90.0°. The thermal strain comes from the learned potential's phonons in twelve strained cells. To first order it is the elastic compliance times Σ E·γ/V, where E is a mode's energy with its zero-point part, γ its Grüneisen tensor and V the volume. At 300 K that gives 0.28%, 0.30% and 0.55% along a, b and c. The cell then has a = 9.772, b = 5.623 and c = 22.738 Å, with α = 90.0°, β = 101.7° and γ = 90.0°, which is 1.2% larger in volume. The fractional coordinates are left as DFT's.

#### Thermal motion

An atom of mass m has U = Σ E·e·e*/(m·ω²), averaged over the mesh's wave vectors and summed over the branches, where E is a mode's energy with its zero-point part and e the atom's part of its eigenvector. These come from the learned potential's harmonic phonons, on a mesh of 10×10×2. A finite mesh misses a little of the longest waves' motion. At 300 K the distinct sites have the following, in Å², with B = 8π²U for the mean.

| Element and Wyckoff letter | x | y | z | Least U | Middle | Greatest | Mean U | B |
| --- | --- | --- | --- | --- | --- | --- | --- | --- |
| O b | 0.5973 | 0.7452 | 0.4405 | 0.0037 | 0.0041 | 0.0088 | 0.0055 | 0.44 |
| O a | 0.6227 | 0.0000 | 0.9598 | 0.0036 | 0.0037 | 0.0038 | 0.0037 | 0.29 |
| O a | 0.3737 | 0.0000 | 0.4440 | 0.0040 | 0.0043 | 0.0073 | 0.0052 | 0.41 |
| O b | 0.2619 | 0.2168 | 0.0508 | 0.0032 | 0.0039 | 0.0112 | 0.0061 | 0.48 |
| O a | 0.6134 | 0.5000 | 0.9579 | 0.0031 | 0.0037 | 0.0056 | 0.0041 | 0.32 |
| O b | 0.2355 | 0.2781 | 0.3498 | 0.0034 | 0.0042 | 0.0043 | 0.0040 | 0.31 |
| O a | 0.9127 | 0.0000 | 0.8689 | 0.0034 | 0.0039 | 0.0039 | 0.0037 | 0.30 |
| O a | 0.3695 | 0.5000 | 0.4442 | 0.0041 | 0.0042 | 0.0048 | 0.0044 | 0.34 |
| O b | 0.5230 | 0.7215 | 0.5472 | 0.0038 | 0.0047 | 0.0111 | 0.0065 | 0.51 |
| O a | 0.4775 | 0.0000 | 0.0506 | 0.0032 | 0.0039 | 0.0109 | 0.0060 | 0.48 |
| O b | 0.6515 | 0.7764 | 0.8638 | 0.0033 | 0.0040 | 0.0041 | 0.0038 | 0.30 |
| O b | 0.3299 | 0.7232 | 0.2382 | 0.0033 | 0.0040 | 0.0041 | 0.0038 | 0.30 |
| O a | 0.2031 | 0.0000 | 0.1440 | 0.0031 | 0.0037 | 0.0055 | 0.0041 | 0.32 |
| O a | 0.4968 | 0.5000 | 0.6549 | 0.0038 | 0.0041 | 0.0042 | 0.0040 | 0.32 |
| O a | 0.4562 | 0.5000 | 0.3463 | 0.0035 | 0.0041 | 0.0044 | 0.0040 | 0.32 |
| O b | 0.8762 | 0.2367 | 0.9578 | 0.0031 | 0.0037 | 0.0055 | 0.0041 | 0.32 |
| O a | 0.9281 | 0.5000 | 0.8637 | 0.0034 | 0.0040 | 0.0041 | 0.0038 | 0.30 |
| O a | 0.7421 | 0.5000 | 0.5458 | 0.0037 | 0.0047 | 0.0125 | 0.0070 | 0.55 |
| O a | 0.6744 | 0.0000 | 0.7539 | 0.0035 | 0.0041 | 0.0042 | 0.0039 | 0.31 |
| O a | 0.5872 | 0.5000 | 0.2333 | 0.0035 | 0.0039 | 0.0039 | 0.0038 | 0.30 |
| O b | 0.4511 | 0.7758 | 0.7537 | 0.0034 | 0.0041 | 0.0042 | 0.0039 | 0.31 |
| O a | 0.6075 | 0.0000 | 0.2381 | 0.0033 | 0.0040 | 0.0041 | 0.0038 | 0.30 |
| O a | 0.4806 | 0.0000 | 0.6586 | 0.0041 | 0.0042 | 0.0043 | 0.0042 | 0.33 |
| O b | 0.7216 | 0.7265 | 0.6551 | 0.0038 | 0.0042 | 0.0042 | 0.0041 | 0.32 |
| O b | 0.4661 | 0.2631 | 0.1439 | 0.0031 | 0.0037 | 0.0055 | 0.0041 | 0.32 |
| O a | 0.2107 | 0.5000 | 0.1419 | 0.0036 | 0.0037 | 0.0038 | 0.0037 | 0.29 |
| O a | 0.4857 | 0.0000 | 0.3538 | 0.0036 | 0.0040 | 0.0043 | 0.0040 | 0.31 |
| O a | 0.6900 | 0.5000 | 0.7481 | 0.0037 | 0.0043 | 0.0043 | 0.0041 | 0.32 |
| Co b | 0.5179 | 0.2500 | 0.9146 | 0.0022 | 0.0025 | 0.0026 | 0.0024 | 0.19 |
| Co b | 0.4203 | 0.2466 | 0.3982 | 0.0024 | 0.0029 | 0.0032 | 0.0028 | 0.22 |
| Co a | 0.3987 | 0.5000 | 0.1873 | 0.0022 | 0.0025 | 0.0027 | 0.0024 | 0.19 |
| Co a | 0.8372 | 0.5000 | 0.7029 | 0.0023 | 0.0028 | 0.0028 | 0.0026 | 0.21 |
| Co a | 0.3607 | 0.0000 | 0.1072 | 0.0024 | 0.0026 | 0.0027 | 0.0026 | 0.20 |
| Co b | 0.1488 | 0.2501 | 0.1872 | 0.0022 | 0.0025 | 0.0026 | 0.0024 | 0.19 |
| Co b | 0.5842 | 0.2466 | 0.7028 | 0.0023 | 0.0028 | 0.0028 | 0.0026 | 0.21 |
| Co a | 0.8715 | 0.0000 | 0.7817 | 0.0037 | 0.0037 | 0.0042 | 0.0039 | 0.31 |
| Co a | 0.6308 | 0.5000 | 0.3212 | 0.0037 | 0.0037 | 0.0045 | 0.0040 | 0.31 |
| Co a | 0.7299 | 0.5000 | 0.8343 | 0.0037 | 0.0037 | 0.0040 | 0.0038 | 0.30 |
| Co a | 0.7676 | 0.0000 | 0.9146 | 0.0022 | 0.0025 | 0.0026 | 0.0024 | 0.19 |
| Co a | 0.2816 | 0.5000 | 0.2935 | 0.0024 | 0.0026 | 0.0026 | 0.0025 | 0.20 |
| Co a | 0.8064 | 0.5000 | 0.9944 | 0.0024 | 0.0026 | 0.0027 | 0.0026 | 0.20 |
| Co a | 0.4192 | 0.0000 | 0.5285 | 0.0036 | 0.0037 | 0.0052 | 0.0042 | 0.33 |
| Co a | 0.4370 | 0.0000 | 0.2665 | 0.0036 | 0.0037 | 0.0043 | 0.0039 | 0.30 |
| Co a | 0.5511 | 0.0000 | 0.8087 | 0.0024 | 0.0026 | 0.0026 | 0.0025 | 0.20 |
| Co a | 0.5706 | 0.5000 | 0.4921 | 0.0025 | 0.0035 | 0.0037 | 0.0032 | 0.26 |
| Co a | 0.6223 | 0.5000 | 0.6028 | 0.0024 | 0.0030 | 0.0031 | 0.0028 | 0.22 |
| Co a | 0.1665 | 0.5000 | 0.0504 | 0.0040 | 0.0040 | 0.0044 | 0.0041 | 0.33 |
| Co a | 0.6717 | 0.0000 | 0.4023 | 0.0025 | 0.0028 | 0.0030 | 0.0028 | 0.22 |
| Pb a | 0.7821 | 0.0000 | 0.5856 | 0.0065 | 0.0069 | 0.0073 | 0.0069 | 0.55 |
| Pb a | 0.5001 | 0.5000 | 0.0507 | 0.0071 | 0.0104 | 0.0109 | 0.0094 | 0.75 |

| T (K) | Mean U of O | Mean U of Co | Mean U of Pb |
| --- | --- | --- | --- |
| 0 | 0.0025 | 0.0011 | 0.0012 |
| 100 | 0.0028 | 0.0014 | 0.0029 |
| 200 | 0.0035 | 0.0021 | 0.0055 |
| 300 | 0.0045 | 0.0030 | 0.0082 |
| 400 | 0.0055 | 0.0038 | 0.0109 |
| 600 | 0.0078 | 0.0056 | 0.0163 |
| 900 | 0.0114 | 0.0083 | 0.0244 |

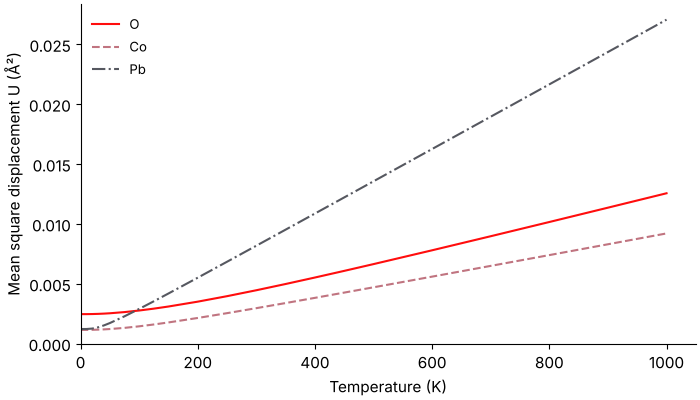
The harmonic mean square displacement along one direction in S8, averaged over directions and over each element's atoms. What remains at 0 K is zero-point motion.

#### The strongest X-ray line, worked through

For 0 2 4, d = 2.5097 Å, so 2θ = 35.75° and sin θ/λ = 0.1992 per Å. Each element's sum is over its atoms in the calculated cell of 64, and holds their phases and thermal factors.

| Element | f (electrons) | Sum, real part | Imaginary part |
| --- | --- | --- | --- |
| O | 5.64 | −0.411 | −2.003 |
| Co | 21.12 | 3.743 | 10.199 |
| Pb | 69.55 | −0.255 | 1.746 |

Adding f times each sum gives |F| = 330.8 electrons. The line's strength is |F|² times the number of equivalent reflections, 4, times the Lorentz and polarisation factor (1 + cos²2θ)/(sin²θ·cos θ) = 18.5. Neutrons have the same form without the factor 1 + cos²2θ.

#### Lines

From 2θ = 3.1° to 70°, 228 distinct reflections reach 1% of the strongest for X-rays or for neutrons. These are the 150 strongest. Reflections that overlap are listed apart.

| h k l | d (Å) | 2θ (°) | Equivalents | X-ray F (electrons) | X-ray strength (strongest = 100) | Neutron F (fm) | Neutron strength (strongest = 100) |
| --- | --- | --- | --- | --- | --- | --- | --- |
| 0 0 1 | 22.2676 | 3.96 | 2 | 32.9 | 44.7 | 8.7 | 12.0 |
| 0 0 2 | 11.1338 | 7.93 | 2 | 56.2 | 32.4 | 3.2 | 0.4 |
| 0 0 3 | 7.4225 | 11.91 | 2 | 42.1 | 8.0 | 8.3 | 1.2 |
| 0 0 4 | 5.5669 | 15.91 | 2 | 50.4 | 6.4 | 17.6 | 3.1 |
| 1 1 0 | 4.8483 | 18.28 | 4 | 78.0 | 22.9 | 5.8 | 0.5 |
| 2 0 −2 | 4.7596 | 18.63 | 2 | 53.2 | 5.1 | 12.6 | 1.2 |
| 1 1 1 | 4.6395 | 19.11 | 4 | 55.6 | 10.6 | 5.3 | 0.4 |
| 1 1 −2 | 4.6220 | 19.19 | 4 | 83.7 | 23.9 | 16.0 | 3.5 |
| 2 0 1 | 4.4951 | 19.73 | 2 | 89.1 | 12.8 | 11.4 | 0.8 |
| 0 0 5 | 4.4535 | 19.92 | 2 | 55.2 | 4.8 | 8.0 | 0.4 |
| 2 0 −3 | 4.4532 | 19.92 | 2 | 119.1 | 22.4 | 21.1 | 2.9 |
| 1 1 2 | 4.2871 | 20.70 | 4 | 73.9 | 15.9 | 14.9 | 2.7 |
| 1 1 −3 | 4.2643 | 20.81 | 4 | 83.1 | 19.9 | 12.2 | 1.8 |
| 2 0 2 | 4.1051 | 21.63 | 2 | 80.9 | 8.7 | 16.3 | 1.5 |
| 0 0 6 | 3.7113 | 23.96 | 2 | 186.4 | 37.4 | 28.9 | 3.8 |
| 2 0 3 | 3.6955 | 24.06 | 2 | 112.6 | 13.5 | 7.4 | 0.2 |
| 2 0 −5 | 3.6492 | 24.37 | 2 | 111.4 | 12.9 | 11.8 | 0.6 |
| 1 1 4 | 3.4835 | 25.55 | 4 | 106.8 | 21.4 | 11.6 | 1.1 |
| 1 1 −5 | 3.4614 | 25.72 | 4 | 138.3 | 35.5 | 11.6 | 1.1 |
| 2 0 4 | 3.3124 | 26.89 | 2 | 116.5 | 11.4 | 16.6 | 1.0 |
| 0 0 7 | 3.1811 | 28.03 | 2 | 77.3 | 4.6 | 6.5 | 0.1 |
| 1 1 5 | 3.1241 | 28.55 | 4 | 70.2 | 7.3 | 15.3 | 1.5 |
| 1 1 −6 | 3.1047 | 28.73 | 4 | 124.1 | 22.6 | 19.4 | 2.4 |
| 2 0 5 | 2.9736 | 30.03 | 2 | 140.3 | 13.1 | 12.7 | 0.5 |
| 3 1 −1 | 2.8148 | 31.76 | 4 | 244.4 | 70.6 | 25.4 | 3.4 |
| 0 2 0 | 2.8117 | 31.80 | 2 | 306.3 | 55.3 | 31.6 | 2.6 |
| 1 1 6 | 2.8111 | 31.81 | 4 | 172.1 | 34.9 | 15.6 | 1.3 |
| 3 1 −2 | 2.8109 | 31.81 | 4 | 182.0 | 39.0 | 18.9 | 1.9 |
| 1 1 −7 | 2.7944 | 32.00 | 4 | 242.7 | 68.5 | 24.3 | 3.1 |
| 0 0 8 | 2.7835 | 32.13 | 2 | 189.3 | 20.6 | 2.8 | 0.0 |
| 3 1 0 | 2.7747 | 32.24 | 4 | 117.6 | 15.8 | 9.9 | 0.5 |
| 3 1 −3 | 2.7635 | 32.37 | 4 | 139.8 | 22.2 | 11.2 | 0.6 |
| 0 2 2 | 2.7261 | 32.83 | 4 | 129.2 | 18.4 | 8.8 | 0.4 |
| 3 1 1 | 2.6957 | 33.21 | 4 | 113.2 | 13.7 | 9.8 | 0.5 |
| 2 0 6 | 2.6815 | 33.39 | 2 | 179.9 | 17.2 | 19.5 | 0.9 |
| 3 1 −4 | 2.6787 | 33.42 | 4 | 103.5 | 11.3 | 7.8 | 0.3 |
| 2 0 −8 | 2.6505 | 33.79 | 2 | 244.1 | 30.8 | 27.9 | 1.8 |
| 3 1 2 | 2.5875 | 34.64 | 4 | 145.2 | 20.6 | 12.6 | 0.7 |
| 3 1 −5 | 2.5665 | 34.93 | 4 | 210.5 | 42.6 | 16.8 | 1.3 |
| 1 1 7 | 2.5428 | 35.27 | 4 | 195.5 | 36.0 | 19.4 | 1.6 |
| 1 1 −8 | 2.5285 | 35.47 | 4 | 165.2 | 25.4 | 6.2 | 0.2 |
| 0 2 4 | 2.5097 | 35.75 | 4 | 330.8 | 100.0 | 30.5 | 4.0 |
| 0 0 9 | 2.4742 | 36.28 | 2 | 176.6 | 13.8 | 30.1 | 1.9 |
| 3 1 3 | 2.4608 | 36.48 | 4 | 298.9 | 78.1 | 28.6 | 3.3 |
| 4 0 −2 | 2.4429 | 36.76 | 2 | 185.8 | 14.8 | 31.9 | 2.1 |
| 3 1 −6 | 2.4376 | 36.84 | 4 | 259.6 | 57.6 | 27.8 | 3.1 |
| 2 2 −1 | 2.4370 | 36.85 | 4 | 170.7 | 24.9 | 36.5 | 5.3 |
| 2 0 7 | 2.4318 | 36.93 | 2 | 241.7 | 24.9 | 12.0 | 0.3 |
| 4 0 −3 | 2.4250 | 37.04 | 2 | 123.5 | 6.4 | 12.5 | 0.3 |
| 2 2 0 | 2.4242 | 37.05 | 4 | 133.1 | 15.0 | 8.1 | 0.3 |
| 2 2 −2 | 2.4208 | 37.11 | 4 | 121.5 | 12.4 | 10.6 | 0.4 |
| 2 0 −9 | 2.4054 | 37.35 | 2 | 97.2 | 3.9 | 7.3 | 0.1 |
| 4 0 0 | 2.3925 | 37.56 | 2 | 12.0 | 0.1 | 42.9 | 3.6 |
| 2 2 1 | 2.3838 | 37.71 | 4 | 85.8 | 6.0 | 61.9 | 14.8 |
| 4 0 −4 | 2.3798 | 37.77 | 2 | 102.8 | 4.3 | 53.1 | 5.4 |
| 0 2 5 | 2.3775 | 37.81 | 4 | 95.7 | 7.4 | 11.6 | 0.5 |
| 2 2 −3 | 2.3775 | 37.81 | 4 | 64.4 | 3.4 | 56.6 | 12.3 |
| 4 0 1 | 2.3293 | 38.62 | 2 | 224.5 | 19.4 | 40.5 | 3.0 |
| 2 2 2 | 2.3197 | 38.79 | 4 | 158.8 | 19.3 | 41.3 | 6.2 |
| 4 0 −5 | 2.3117 | 38.93 | 2 | 142.6 | 7.7 | 38.8 | 2.7 |
| 2 2 −4 | 2.3110 | 38.94 | 4 | 193.1 | 28.2 | 39.1 | 5.6 |
| 1 1 −9 | 2.3014 | 39.11 | 4 | 120.5 | 10.9 | 14.3 | 0.7 |
| 3 1 −7 | 2.3013 | 39.11 | 4 | 74.4 | 4.1 | 11.7 | 0.5 |
| 4 0 2 | 2.2475 | 40.09 | 2 | 79.8 | 2.3 | 93.5 | 15.1 |
| 0 2 6 | 2.2411 | 40.21 | 4 | 82.7 | 4.8 | 14.8 | 0.8 |
| 2 2 3 | 2.2376 | 40.27 | 4 | 160.2 | 18.0 | 81.6 | 22.8 |
| 2 2 −5 | 2.2272 | 40.47 | 4 | 99.5 | 6.9 | 89.6 | 27.2 |
| 0 0 10 | 2.2268 | 40.48 | 2 | 83.4 | 2.4 | 159.0 | 42.9 |
| 4 0 −6 | 2.2266 | 40.48 | 2 | 154.0 | 8.2 | 86.2 | 12.6 |
| 4 0 3 | 2.1534 | 41.92 | 2 | 157.9 | 8.0 | 85.2 | 11.6 |
| 2 2 4 | 2.1436 | 42.12 | 4 | 56.0 | 2.0 | 68.3 | 14.7 |
| 2 2 −6 | 2.1321 | 42.36 | 4 | 128.2 | 10.3 | 74.1 | 17.2 |
| 4 0 −7 | 2.1304 | 42.39 | 2 | 46.7 | 0.7 | 82.5 | 10.6 |
| 4 0 4 | 2.0525 | 44.08 | 2 | 243.1 | 16.9 | 133.4 | 25.9 |
| 2 2 5 | 2.0430 | 44.30 | 4 | 233.6 | 31.0 | 128.4 | 47.7 |
| 2 2 −7 | 2.0312 | 44.57 | 4 | 252.0 | 35.5 | 138.1 | 54.5 |
| 4 0 −8 | 2.0287 | 44.63 | 2 | 263.8 | 19.4 | 137.0 | 26.8 |
| 0 0 11 | 2.0243 | 44.73 | 2 | 113.1 | 3.6 | 68.1 | 6.6 |
| 4 0 5 | 1.9495 | 46.55 | 2 | 48.4 | 0.6 | 60.1 | 4.8 |
| 1 1 10 | 1.9491 | 46.56 | 4 | 142.1 | 10.2 | 17.3 | 0.8 |
| 2 2 6 | 1.9405 | 46.78 | 4 | 197.3 | 19.5 | 81.7 | 17.6 |
| 1 1 −11 | 1.9401 | 46.79 | 4 | 182.3 | 16.7 | 22.4 | 1.3 |
| 2 2 −8 | 1.9286 | 47.08 | 4 | 73.7 | 2.7 | 60.2 | 9.4 |
| 4 0 −9 | 1.9257 | 47.16 | 2 | 183.4 | 8.3 | 61.2 | 4.9 |
| 3 1 −10 | 1.9084 | 47.61 | 4 | 90.1 | 3.9 | 10.2 | 0.3 |
| 2 0 10 | 1.8786 | 48.41 | 2 | 134.8 | 4.2 | 25.6 | 0.8 |
| 2 0 −12 | 1.8618 | 48.88 | 2 | 150.3 | 5.1 | 28.2 | 1.0 |
| 0 2 9 | 1.8574 | 49.00 | 4 | 90.9 | 3.7 | 13.3 | 0.4 |
| 2 2 7 | 1.8393 | 49.52 | 4 | 148.3 | 9.7 | 64.6 | 10.0 |
| 2 2 −9 | 1.8278 | 49.85 | 4 | 41.9 | 0.8 | 50.2 | 5.9 |
| 4 0 −10 | 1.8246 | 49.94 | 2 | 167.7 | 6.1 | 55.2 | 3.6 |
| 1 1 11 | 1.8034 | 50.57 | 4 | 116.9 | 5.7 | 21.5 | 1.1 |
| 4 2 −6 | 1.7455 | 52.37 | 4 | 109.9 | 4.7 | 14.9 | 0.5 |
| 2 2 8 | 1.7417 | 52.50 | 4 | 113.4 | 5.0 | 16.6 | 0.6 |
| 5 1 2 | 1.7364 | 52.67 | 4 | 121.6 | 5.7 | 22.8 | 1.1 |
| 2 2 −10 | 1.7307 | 52.86 | 4 | 106.0 | 4.3 | 17.8 | 0.7 |
| 1 3 −5 | 1.7240 | 53.08 | 4 | 114.2 | 4.9 | 16.5 | 0.6 |
| 3 1 9 | 1.7036 | 53.76 | 4 | 118.9 | 5.2 | 19.2 | 0.8 |
| 5 1 3 | 1.6873 | 54.33 | 4 | 101.6 | 3.7 | 23.4 | 1.1 |
| 3 1 −12 | 1.6857 | 54.38 | 4 | 134.5 | 6.4 | 19.9 | 0.8 |
| 1 1 −13 | 1.6697 | 54.95 | 4 | 106.9 | 4.0 | 8.9 | 0.2 |
| 2 2 9 | 1.6491 | 55.69 | 4 | 154.5 | 8.1 | 48.9 | 4.7 |
| 4 2 −8 | 1.6452 | 55.84 | 4 | 142.5 | 6.8 | 22.2 | 1.0 |
| 0 2 11 | 1.6428 | 55.92 | 4 | 134.8 | 6.1 | 19.7 | 0.8 |
| 4 0 −12 | 1.6354 | 56.20 | 2 | 168.7 | 4.7 | 51.1 | 2.5 |
| 5 1 4 | 1.6333 | 56.28 | 4 | 199.4 | 13.1 | 37.1 | 2.7 |
| 6 0 −3 | 1.6286 | 56.46 | 2 | 230.8 | 8.7 | 23.2 | 0.5 |
| 3 3 −1 | 1.6239 | 56.63 | 4 | 183.7 | 11.0 | 15.0 | 0.4 |
| 1 3 6 | 1.6232 | 56.66 | 4 | 150.6 | 7.4 | 22.8 | 1.0 |
| 3 3 −2 | 1.6232 | 56.66 | 4 | 152.0 | 7.5 | 21.3 | 0.9 |
| 1 3 −7 | 1.6200 | 56.78 | 4 | 204.4 | 13.5 | 42.1 | 3.4 |
| 5 1 −9 | 1.6170 | 56.90 | 4 | 170.7 | 9.4 | 30.0 | 1.7 |
| 3 3 −3 | 1.6139 | 57.02 | 4 | 109.3 | 3.8 | 6.4 | 0.1 |
| 4 2 5 | 1.6021 | 57.48 | 4 | 208.4 | 13.6 | 38.8 | 2.8 |
| 0 0 14 | 1.5905 | 57.93 | 2 | 165.1 | 4.2 | 13.4 | 0.2 |
| 4 2 −9 | 1.5888 | 58.00 | 4 | 106.9 | 3.5 | 24.0 | 1.1 |
| 3 3 2 | 1.5765 | 58.50 | 4 | 114.2 | 3.9 | 35.7 | 2.3 |
| 5 1 5 | 1.5762 | 58.51 | 4 | 111.4 | 3.7 | 27.1 | 1.3 |
| 3 3 −5 | 1.5717 | 58.69 | 4 | 173.7 | 9.0 | 39.1 | 2.8 |
| 4 0 9 | 1.5685 | 58.82 | 2 | 303.1 | 13.7 | 82.0 | 6.1 |
| 6 0 1 | 1.5685 | 58.83 | 2 | 241.6 | 8.7 | 43.2 | 1.7 |
| 1 3 7 | 1.5662 | 58.92 | 4 | 171.0 | 8.7 | 45.7 | 3.8 |
| 1 3 −8 | 1.5629 | 59.06 | 4 | 152.3 | 6.9 | 35.0 | 2.2 |
| 2 2 10 | 1.5620 | 59.09 | 4 | 262.2 | 20.3 | 75.8 | 10.3 |
| 5 1 −10 | 1.5593 | 59.21 | 4 | 154.4 | 7.0 | 45.4 | 3.7 |
| 6 0 −7 | 1.5577 | 59.27 | 2 | 279.9 | 11.5 | 43.0 | 1.7 |
| 2 2 −12 | 1.5523 | 59.50 | 4 | 338.1 | 33.2 | 94.0 | 15.7 |
| 4 0 −13 | 1.5491 | 59.64 | 2 | 252.3 | 9.2 | 82.8 | 6.1 |
| 3 3 3 | 1.5465 | 59.75 | 4 | 255.2 | 18.7 | 42.5 | 3.2 |
| 4 2 6 | 1.5442 | 59.85 | 4 | 112.8 | 3.7 | 40.5 | 2.9 |
| 3 3 −6 | 1.5407 | 60.00 | 4 | 196.5 | 11.0 | 22.0 | 0.9 |
| 4 2 −10 | 1.5306 | 60.43 | 4 | 222.8 | 13.9 | 54.3 | 5.1 |
| 5 1 6 | 1.5176 | 61.00 | 4 | 147.8 | 6.0 | 35.9 | 2.2 |
| 3 1 11 | 1.5134 | 61.19 | 4 | 114.4 | 3.6 | 24.8 | 1.0 |
| 3 1 −14 | 1.4984 | 61.87 | 4 | 142.5 | 5.4 | 32.3 | 1.7 |
| 4 0 10 | 1.4868 | 62.41 | 2 | 202.0 | 5.3 | 95.0 | 7.5 |
| 0 0 15 | 1.4845 | 62.52 | 2 | 239.5 | 7.5 | 10.1 | 0.1 |
| 2 2 11 | 1.4809 | 62.69 | 4 | 246.9 | 15.8 | 96.9 | 15.5 |
| 2 2 −13 | 1.4719 | 63.11 | 4 | 159.7 | 6.5 | 89.1 | 13.0 |
| 4 0 −14 | 1.4687 | 63.27 | 2 | 230.1 | 6.7 | 84.4 | 5.8 |
| 0 2 13 | 1.4628 | 63.55 | 4 | 160.9 | 6.5 | 30.2 | 1.5 |
| 4 0 11 | 1.4109 | 66.18 | 2 | 87.5 | 0.9 | 85.0 | 5.5 |
| 6 2 −3 | 1.4093 | 66.27 | 4 | 571.4 | 74.9 | 256.4 | 100.0 |
| 6 2 −2 | 1.4074 | 66.37 | 4 | 116.3 | 3.1 | 49.4 | 3.7 |
| 0 4 0 | 1.4058 | 66.45 | 2 | 591.4 | 39.9 | 266.7 | 53.9 |
| 2 2 12 | 1.4056 | 66.47 | 4 | 99.8 | 2.3 | 80.2 | 9.8 |
| 5 1 8 | 1.4007 | 66.72 | 4 | 158.1 | 5.7 | 31.7 | 1.5 |
| 2 2 −14 | 1.3972 | 66.92 | 4 | 92.1 | 1.9 | 83.9 | 10.6 |
| 4 0 −15 | 1.3942 | 67.08 | 2 | 113.2 | 1.4 | 78.7 | 4.6 |
| 1 3 −11 | 1.3885 | 67.39 | 4 | 167.2 | 6.2 | 33.7 | 1.7 |

### Limits

As a test, six supercells were drawn from the harmonic phonons' own distribution of displacements, with zero-point motion. This is the rms force that the harmonic constants miss in them, as a share of the whole, at the first of 100, 300 and 600 K where it passes 40%. The test's supercell is smaller than the phonons', and has harmonic constants of its own. A large share need not shift an element's mean frequency much.

| T (K) | All atoms of S8 | O | Co | Pb |
| --- | --- | --- | --- | --- |
| 600 | 26% | 26% | 26% | 47% |

Texture, absorption, anomalous scattering and diffuse scattering are left out. The neutron pattern is the nuclei's alone, with no magnetic lines. For Pb in S8 47% of the rms force isn't harmonic at 600 K, so that element's motion is rough from there. No separate long-range electric term is added to the phonons, so the splitting of longitudinal from transverse optical modes is missing at Γ and rough near it. Fluorescence from Co would raise the background at this wavelength (copper Kα₁).

DFT did not finish relaxing S8, so its peaks' angles, and their shifts in the learned potential's cell, are for a cell that isn't at DFT's minimum.

Further known sources of error: a numerical error that none of the above covers.

## Local structure and the atoms' vibrations of polymorph S8

The phonons here are calculated in the learned interatomic potential that was used for the structure search.

Total scattering and X-ray absorption fine structure see distances between atoms, blurred by vibration. Neighbours tend to move together, so the blur is less than their separate motions would give. For two atoms joined by the unit vector d, the mean square relative displacement is σ² = d·U₁·d + d·U₂·d − 2⟨(d·u₁)(d·u₂)⟩, where U is an atom's own mean square displacement and the last term is summed over all the phonons with their phases.

### Polymorph S8

The phonons are the learned potential's, from a supercell of 3456 atoms and a mesh of 10×10×2 wave vectors. Distances are those of its static structure, with no thermal expansion.

#### Near contacts

Each row is a set of contacts that symmetry makes equal, in the first shell of its two elements. Two elements are listed if their shortest distance is within 1.25 times the larger of their nearest-neighbour distances. A shell ends at the widest gap in their distances that begins within 1.35 times the shortest. σ² is in Å². The last column is the share of the two atoms' separate motion at 300 K that their moving together removes.

| Pair | Length (Å) | In the primitive cell | σ² at 20 K | σ² at 100 K | σ² at 200 K | σ² at 300 K | σ² at 450 K | σ² at 600 K | Correlation |
| --- | --- | --- | --- | --- | --- | --- | --- | --- | --- |
| Co–O | 1.798 | 2 | 0.0023 | 0.0023 | 0.0025 | 0.0027 | 0.0033 | 0.0041 | 61% |
| Co–O | 1.843 | 2 | 0.0025 | 0.0026 | 0.0029 | 0.0035 | 0.0044 | 0.0055 | 52% |
| Co–O | 1.843 | 1 | 0.0025 | 0.0026 | 0.0029 | 0.0035 | 0.0045 | 0.0056 | 52% |
| Co–O | 1.846 | 1 | 0.0023 | 0.0024 | 0.0026 | 0.0030 | 0.0037 | 0.0046 | 60% |
| Co–O | 1.851 | 2 | 0.0025 | 0.0025 | 0.0027 | 0.0031 | 0.0038 | 0.0047 | 58% |
| Co–O | 1.861 | 2 | 0.0025 | 0.0025 | 0.0028 | 0.0032 | 0.0040 | 0.0050 | 58% |
| Co–O | 1.861 | 2 | 0.0023 | 0.0023 | 0.0024 | 0.0027 | 0.0034 | 0.0041 | 54% |
| Co–O | 1.861 | 2 | 0.0023 | 0.0023 | 0.0024 | 0.0027 | 0.0034 | 0.0041 | 54% |
| Co–O | 1.862 | 2 | 0.0023 | 0.0023 | 0.0025 | 0.0028 | 0.0034 | 0.0042 | 54% |
| Co–O | 1.862 | 2 | 0.0023 | 0.0023 | 0.0025 | 0.0028 | 0.0034 | 0.0042 | 54% |
| Co–O | 1.862 | 2 | 0.0023 | 0.0023 | 0.0025 | 0.0027 | 0.0034 | 0.0041 | 54% |
| Co–O | 1.863 | 2 | 0.0023 | 0.0023 | 0.0025 | 0.0028 | 0.0034 | 0.0042 | 54% |
| Co–O | 1.864 | 1 | 0.0023 | 0.0023 | 0.0024 | 0.0027 | 0.0033 | 0.0040 | 62% |
| Co–O | 1.867 | 2 | 0.0023 | 0.0023 | 0.0024 | 0.0027 | 0.0033 | 0.0040 | 61% |
| Co–O | 1.870 | 1 | 0.0022 | 0.0022 | 0.0023 | 0.0026 | 0.0031 | 0.0038 | 58% |
| Co–O | 1.870 | 1 | 0.0025 | 0.0025 | 0.0026 | 0.0030 | 0.0037 | 0.0045 | 59% |
| Co–O | 1.874 | 2 | 0.0027 | 0.0028 | 0.0032 | 0.0037 | 0.0048 | 0.0061 | 46% |
| Co–O | 1.881 | 2 | 0.0024 | 0.0024 | 0.0026 | 0.0029 | 0.0036 | 0.0044 | 52% |
| Co–O | 1.881 | 2 | 0.0024 | 0.0024 | 0.0026 | 0.0029 | 0.0036 | 0.0044 | 52% |
| Co–O | 1.881 | 2 | 0.0024 | 0.0025 | 0.0026 | 0.0029 | 0.0036 | 0.0044 | 57% |
| Co–O | 1.881 | 1 | 0.0024 | 0.0025 | 0.0026 | 0.0029 | 0.0036 | 0.0044 | 58% |
| Co–O | 1.883 | 1 | 0.0028 | 0.0028 | 0.0032 | 0.0038 | 0.0049 | 0.0061 | 63% |
| Co–O | 1.883 | 2 | 0.0024 | 0.0024 | 0.0026 | 0.0029 | 0.0035 | 0.0043 | 58% |
| Co–O | 1.883 | 1 | 0.0024 | 0.0024 | 0.0026 | 0.0029 | 0.0036 | 0.0045 | 52% |
| Co–O | 1.883 | 1 | 0.0024 | 0.0024 | 0.0026 | 0.0029 | 0.0036 | 0.0045 | 52% |
| Co–O | 1.886 | 2 | 0.0027 | 0.0027 | 0.0029 | 0.0034 | 0.0043 | 0.0053 | 57% |
| Co–O | 1.889 | 2 | 0.0023 | 0.0023 | 0.0025 | 0.0027 | 0.0034 | 0.0041 | 56% |
| Co–O | 1.889 | 1 | 0.0023 | 0.0023 | 0.0024 | 0.0027 | 0.0033 | 0.0041 | 57% |
| Co–O | 1.891 | 1 | 0.0024 | 0.0024 | 0.0025 | 0.0028 | 0.0034 | 0.0042 | 56% |
| Co–O | 1.891 | 2 | 0.0024 | 0.0024 | 0.0025 | 0.0028 | 0.0034 | 0.0041 | 56% |
| Co–O | 1.893 | 2 | 0.0024 | 0.0024 | 0.0026 | 0.0029 | 0.0036 | 0.0044 | 56% |
| Co–O | 1.894 | 2 | 0.0024 | 0.0024 | 0.0027 | 0.0031 | 0.0038 | 0.0047 | 47% |
| Co–O | 1.894 | 2 | 0.0024 | 0.0024 | 0.0025 | 0.0028 | 0.0034 | 0.0042 | 57% |
| Co–O | 1.895 | 2 | 0.0024 | 0.0024 | 0.0025 | 0.0028 | 0.0035 | 0.0042 | 55% |
| Co–O | 1.895 | 2 | 0.0024 | 0.0025 | 0.0026 | 0.0029 | 0.0036 | 0.0044 | 56% |
| Co–O | 1.896 | 2 | 0.0027 | 0.0028 | 0.0031 | 0.0036 | 0.0046 | 0.0058 | 45% |
| Co–O | 1.896 | 2 | 0.0024 | 0.0024 | 0.0025 | 0.0028 | 0.0035 | 0.0043 | 55% |
| Co–O | 1.896 | 1 | 0.0024 | 0.0024 | 0.0025 | 0.0028 | 0.0035 | 0.0042 | 56% |
| Co–O | 1.896 | 2 | 0.0024 | 0.0024 | 0.0027 | 0.0031 | 0.0038 | 0.0047 | 47% |
| Co–O | 1.897 | 2 | 0.0025 | 0.0025 | 0.0026 | 0.0029 | 0.0036 | 0.0045 | 56% |
| Co–O | 1.898 | 2 | 0.0024 | 0.0025 | 0.0026 | 0.0029 | 0.0036 | 0.0044 | 51% |
| Co–O | 1.898 | 1 | 0.0024 | 0.0025 | 0.0027 | 0.0031 | 0.0039 | 0.0048 | 47% |
| Co–O | 1.898 | 2 | 0.0024 | 0.0024 | 0.0026 | 0.0029 | 0.0036 | 0.0044 | 52% |
| Co–O | 1.899 | 1 | 0.0024 | 0.0025 | 0.0027 | 0.0031 | 0.0039 | 0.0048 | 47% |
| Co–O | 1.899 | 2 | 0.0024 | 0.0024 | 0.0026 | 0.0029 | 0.0036 | 0.0044 | 56% |
| Co–O | 1.900 | 1 | 0.0024 | 0.0025 | 0.0026 | 0.0029 | 0.0036 | 0.0045 | 51% |
| Co–O | 1.900 | 2 | 0.0024 | 0.0024 | 0.0026 | 0.0029 | 0.0036 | 0.0044 | 56% |
| Co–O | 1.900 | 2 | 0.0024 | 0.0024 | 0.0026 | 0.0029 | 0.0036 | 0.0044 | 56% |
| Co–O | 1.901 | 1 | 0.0025 | 0.0025 | 0.0026 | 0.0029 | 0.0036 | 0.0045 | 51% |
| Co–O | 1.904 | 1 | 0.0023 | 0.0023 | 0.0026 | 0.0029 | 0.0037 | 0.0045 | 58% |
| Co–O | 1.905 | 2 | 0.0026 | 0.0026 | 0.0028 | 0.0032 | 0.0040 | 0.0049 | 54% |
| Co–O | 1.905 | 2 | 0.0025 | 0.0025 | 0.0026 | 0.0030 | 0.0037 | 0.0045 | 53% |
| Co–O | 1.905 | 2 | 0.0025 | 0.0025 | 0.0026 | 0.0030 | 0.0037 | 0.0045 | 53% |
| Co–O | 1.905 | 2 | 0.0025 | 0.0025 | 0.0026 | 0.0029 | 0.0037 | 0.0045 | 54% |
| Co–O | 1.906 | 2 | 0.0025 | 0.0025 | 0.0026 | 0.0030 | 0.0037 | 0.0045 | 54% |
| Co–O | 1.906 | 2 | 0.0025 | 0.0025 | 0.0026 | 0.0029 | 0.0037 | 0.0045 | 54% |
| Co–O | 1.906 | 1 | 0.0023 | 0.0024 | 0.0026 | 0.0030 | 0.0037 | 0.0046 | 60% |
| Co–O | 1.907 | 2 | 0.0025 | 0.0025 | 0.0027 | 0.0031 | 0.0039 | 0.0049 | 53% |
| Co–O | 1.908 | 2 | 0.0025 | 0.0025 | 0.0026 | 0.0029 | 0.0036 | 0.0044 | 52% |
| Co–O | 1.908 | 1 | 0.0023 | 0.0024 | 0.0026 | 0.0030 | 0.0038 | 0.0047 | 59% |
| Co–O | 1.908 | 2 | 0.0023 | 0.0024 | 0.0026 | 0.0030 | 0.0038 | 0.0046 | 59% |
| Co–O | 1.909 | 1 | 0.0025 | 0.0025 | 0.0026 | 0.0029 | 0.0036 | 0.0045 | 52% |
| Co–O | 1.909 | 2 | 0.0025 | 0.0025 | 0.0026 | 0.0030 | 0.0037 | 0.0046 | 53% |
| Co–O | 1.911 | 2 | 0.0025 | 0.0025 | 0.0026 | 0.0029 | 0.0037 | 0.0045 | 52% |
| Co–O | 1.911 | 1 | 0.0025 | 0.0025 | 0.0027 | 0.0031 | 0.0038 | 0.0047 | 54% |
| Co–O | 1.912 | 2 | 0.0024 | 0.0024 | 0.0026 | 0.0030 | 0.0038 | 0.0047 | 57% |
| Co–O | 1.915 | 2 | 0.0024 | 0.0024 | 0.0027 | 0.0031 | 0.0039 | 0.0048 | 58% |
| Co–O | 1.915 | 1 | 0.0025 | 0.0025 | 0.0026 | 0.0030 | 0.0037 | 0.0046 | 51% |
| Co–O | 1.915 | 1 | 0.0025 | 0.0025 | 0.0028 | 0.0032 | 0.0041 | 0.0050 | 58% |
| Co–O | 1.917 | 2 | 0.0026 | 0.0026 | 0.0028 | 0.0032 | 0.0040 | 0.0050 | 56% |
| Co–O | 1.918 | 2 | 0.0024 | 0.0024 | 0.0027 | 0.0031 | 0.0039 | 0.0048 | 56% |
| Co–O | 1.918 | 1 | 0.0024 | 0.0024 | 0.0027 | 0.0031 | 0.0039 | 0.0049 | 56% |
| Co–O | 1.921 | 2 | 0.0026 | 0.0026 | 0.0028 | 0.0032 | 0.0040 | 0.0049 | 55% |
| Co–O | 1.921 | 2 | 0.0025 | 0.0026 | 0.0027 | 0.0031 | 0.0039 | 0.0048 | 55% |
| Co–O | 1.922 | 1 | 0.0026 | 0.0026 | 0.0029 | 0.0033 | 0.0042 | 0.0052 | 51% |
| Co–O | 1.922 | 1 | 0.0025 | 0.0026 | 0.0027 | 0.0031 | 0.0039 | 0.0048 | 55% |
| Co–O | 1.945 | 1 | 0.0026 | 0.0026 | 0.0030 | 0.0035 | 0.0045 | 0.0056 | 54% |
| Co–O | 1.946 | 1 | 0.0026 | 0.0027 | 0.0030 | 0.0035 | 0.0046 | 0.0057 | 55% |
| Co–O | 1.952 | 1 | 0.0026 | 0.0027 | 0.0031 | 0.0037 | 0.0048 | 0.0060 | 54% |
| Co–O | 1.982 | 1 | 0.0032 | 0.0032 | 0.0036 | 0.0043 | 0.0057 | 0.0072 | 40% |
| Co–O | 2.029 | 1 | 0.0034 | 0.0036 | 0.0043 | 0.0053 | 0.0071 | 0.0091 | 31% |
| Co–O | 2.051 | 1 | 0.0033 | 0.0036 | 0.0045 | 0.0057 | 0.0078 | 0.0099 | 31% |
| Co–O | 2.054 | 1 | 0.0034 | 0.0036 | 0.0045 | 0.0057 | 0.0078 | 0.0100 | 31% |
| Pb–O | 2.349 | 2 | 0.0028 | 0.0035 | 0.0049 | 0.0066 | 0.0092 | 0.0119 | 38% |
| Pb–O | 2.357 | 1 | 0.0029 | 0.0036 | 0.0051 | 0.0068 | 0.0095 | 0.0124 | 38% |
| Pb–O | 2.562 | 2 | 0.0042 | 0.0057 | 0.0087 | 0.0120 | 0.0173 | 0.0228 | 13% |
| Pb–O | 2.565 | 2 | 0.0042 | 0.0057 | 0.0086 | 0.0119 | 0.0171 | 0.0224 | 14% |
| Pb–O | 2.572 | 1 | 0.0042 | 0.0058 | 0.0089 | 0.0123 | 0.0178 | 0.0233 | 12% |
| Pb–O | 2.573 | 1 | 0.0042 | 0.0057 | 0.0087 | 0.0121 | 0.0174 | 0.0229 | 13% |
| Pb–O | 2.806 | 2 | 0.0064 | 0.0106 | 0.0181 | 0.0260 | 0.0383 | 0.0508 | −19% |
| Pb–O | 2.818 | 2 | 0.0063 | 0.0103 | 0.0173 | 0.0250 | 0.0368 | 0.0487 | −18% |
| Pb–O | 2.848 | 2 | 0.0064 | 0.0106 | 0.0180 | 0.0260 | 0.0383 | 0.0507 | −19% |
| Pb–O | 2.953 | 2 | 0.0057 | 0.0079 | 0.0125 | 0.0178 | 0.0259 | 0.0342 | −1% |
| Pb–O | 2.956 | 2 | 0.0057 | 0.0079 | 0.0126 | 0.0179 | 0.0261 | 0.0345 | −1% |
| Pb–O | 2.956 | 2 | 0.0060 | 0.0083 | 0.0133 | 0.0190 | 0.0277 | 0.0366 | −2% |

Where a shell is narrow, a measurement sees its thermal σ² and the static variance of its lengths added together. By kind, and split at any gap of over 0.2 Å, these are:

| Pair | Contacts in the primitive cell | Mean length (Å) | Static variance (Å²) | Thermal σ² at 20 K (Å²) | At 300 K | Range of lengths (Å) | Range of σ² at 300 K |
| --- | --- | --- | --- | --- | --- | --- | --- |
| Co–O | 133 | 1.896 | 0.0011 | 0.0025 | 0.0031 | 1.798 to 2.054 | 0.0026 to 0.0057 |
| Pb–O from 2.35 Å | 3 | 2.352 | 0.0000 | 0.0028 | 0.0066 | 2.349 to 2.357 | 0.0066 to 0.0068 |
| Pb–O from 2.56 Å | 6 | 2.567 | 0.0000 | 0.0042 | 0.0120 | 2.562 to 2.573 | 0.0119 to 0.0123 |
| Pb–O from 2.81 Å | 12 | 2.889 | 0.0044 | 0.0061 | 0.0219 | 2.806 to 2.956 | 0.0178 to 0.0260 |

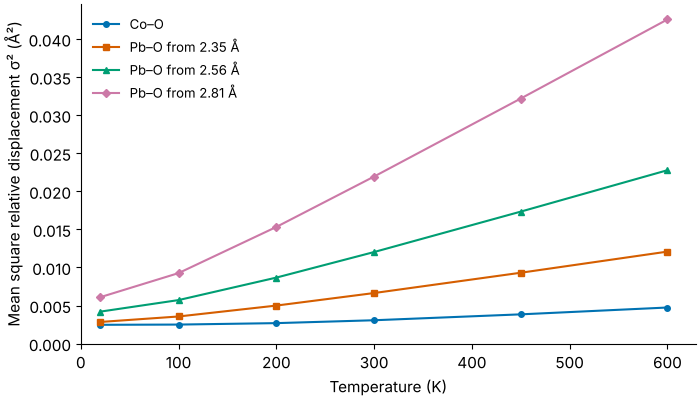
The mean σ² of each kind of near contact in S8. A stiff bond has a small value that rises slowly.

#### Pair distribution

Every pair within 13.5 Å adds a Gaussian of variance σ² at its distance. With ρᵢⱼ(r) the pairs of two elements per Å and per atom, each counted from both of its atoms, ρ the atoms per Å³ and w an element's weight, G(r) = Σ wᵢ·wⱼ·ρᵢⱼ(r)/(⟨w⟩²·r) − 4πr·ρ. Here ρ = 1/9.524. For X-rays w is taken as the atomic number, and for neutrons it is the natural element's scattering length in pymatgen's table. At 300 K, in 1/Å²:

| r (Å) | X-rays | neutrons |
| --- | --- | --- |
| 1.20 | −1.58 | −1.58 |
| 1.30 | −1.72 | −1.72 |
| 1.40 | −1.85 | −1.85 |
| 1.50 | −1.98 | −1.98 |
| 1.60 | −2.11 | −2.11 |
| 1.70 | −2.15 | −2.16 |
| 1.80 | 0.81 | 0.59 |
| 1.90 | 7.63 | 6.93 |
| 2.00 | −0.60 | −0.74 |
| 2.10 | −2.60 | −2.61 |
| 2.20 | −2.80 | −2.79 |
| 2.30 | −2.63 | −2.48 |
| 2.40 | −2.27 | −0.99 |
| 2.50 | −1.51 | 2.77 |
| 2.60 | −1.99 | 2.42 |
| 2.70 | −1.04 | 2.70 |
| 2.80 | 4.81 | 5.79 |
| 2.90 | 0.44 | 2.30 |
| 3.00 | −2.93 | −0.94 |
| 3.10 | −2.73 | −0.66 |
| 3.20 | 0.65 | −0.73 |
| 3.30 | 9.56 | 0.15 |
| 3.40 | 8.61 | 0.00 |
| 3.50 | 5.22 | −0.31 |
| 3.60 | −0.14 | −2.14 |
| 3.70 | −2.13 | −1.36 |
| 3.80 | −1.40 | −0.03 |
| 3.90 | −2.20 | −2.39 |
| 4.00 | −3.59 | −3.33 |
| 4.10 | −3.41 | −2.49 |
| 4.20 | −2.25 | −1.08 |
| 4.30 | −1.17 | −0.87 |
| 4.40 | 0.45 | 0.14 |
| 4.50 | −1.19 | −0.73 |
| 4.60 | −1.04 | 1.46 |
| 4.70 | −2.09 | 3.34 |
| 4.80 | −0.63 | 4.84 |
| 4.90 | 2.81 | 6.57 |
| 5.00 | 0.18 | 4.78 |
| 5.10 | 1.39 | 0.98 |
| 5.20 | 3.47 | −3.10 |
| 5.30 | −0.29 | −4.30 |
| 5.40 | −3.11 | −4.16 |
| 5.50 | −2.10 | −2.63 |
| 5.60 | 3.85 | 1.33 |
| 5.70 | 3.15 | 0.11 |
| 5.80 | 0.02 | −2.52 |
| 5.90 | 0.71 | −0.92 |
| 6.00 | 0.41 | 0.12 |
| 6.10 | −1.13 | 0.45 |
| 6.20 | −2.12 | 1.16 |
| 6.30 | −0.32 | 1.96 |
| 6.40 | 0.45 | 1.30 |
| 6.50 | 4.03 | 0.92 |
| 6.60 | 5.13 | −0.52 |
| 6.70 | 1.51 | −1.52 |
| 6.80 | −2.31 | −1.71 |
| 6.90 | −3.96 | −1.84 |
| 7.00 | −2.65 | −0.50 |
| 7.10 | −1.56 | 0.42 |
| 7.20 | −2.43 | 2.50 |
| 7.30 | −3.03 | 3.67 |
| 7.40 | 0.23 | 2.29 |
| 7.50 | 1.32 | 1.81 |
| 7.60 | 0.95 | 1.20 |
| 7.70 | 2.48 | −0.76 |
| 7.80 | −0.35 | −3.29 |
| 7.90 | −2.45 | −4.15 |
| 8.00 | −2.06 | −3.29 |

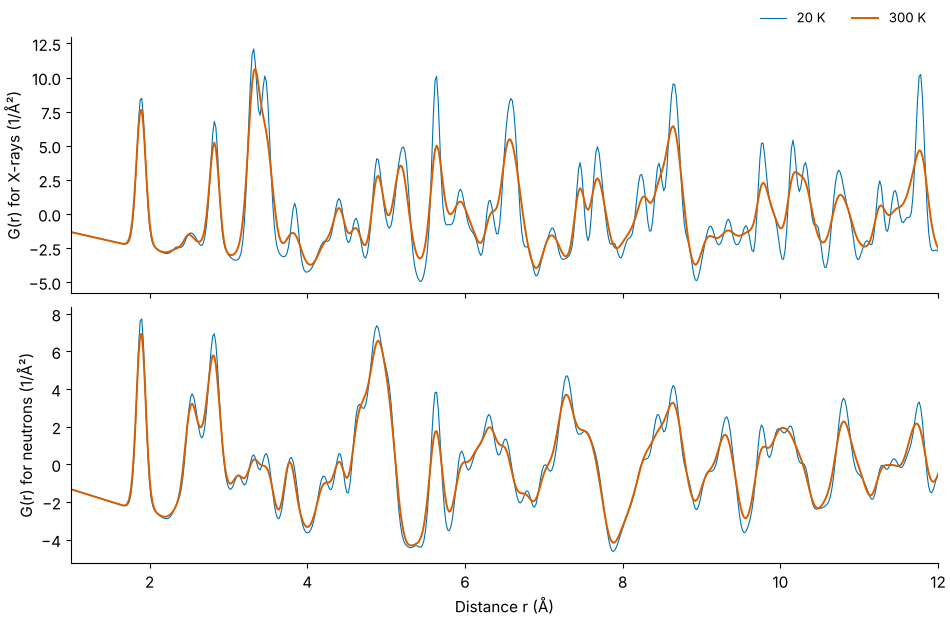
The reduced pair distribution function of S8 at 20 and 300 K, weighted for X-rays and for neutrons. The peaks' widths come from harmonic vibration alone, with no instrument's blur.

#### Kinetic energies and isotopes

An atom's kinetic energy K is half of its share of every mode's energy, and its mean force constant is its mass times its mean square angular frequency. K exceeds the classical 3kT/2 by an amount that, when hot, goes as the force constant over the mass, so among one element's sites the stiffest draws the heavy isotopes most. Modes too soft to count elsewhere are given their classical energy here. For a nominal isotope one unit heavier than the element's mean mass m, whether or not it has one, ln β = (K/kT − 3/2)/(m + 1), to first order in the mass. For the first site below at 300 K that is (54.333/25.852 − 1.5)/(16.00 + 1) = 35.40×10⁻³. Between two phases at equilibrium the difference of their 1000 ln β is the vibrational part of the fractionation, per thousand. In the heaviest elements the nucleus's size matters more.

| Element | Atoms | Nearest neighbour (Å) | K at 20 K (meV) | K at 300 K | K at 600 K | Force constant (N/m) | 1000 ln β at 300 K | At 600 K |
| --- | --- | --- | --- | --- | --- | --- | --- | --- |
| O | 2 | 1.798 | 42.282 | 54.333 | 85.953 | 219 | 35.40 | 9.55 |
| O | 1 | 1.898 | 49.552 | 58.518 | 88.269 | 280 | 44.92 | 12.19 |
| O | 1 | 1.851 | 43.707 | 55.077 | 86.358 | 230 | 37.09 | 10.01 |
| O | 2 | 1.843 | 43.693 | 55.569 | 86.709 | 240 | 38.21 | 10.41 |
| O | 1 | 1.862 | 48.075 | 57.958 | 88.030 | 275 | 43.64 | 11.92 |
| O | 2 | 1.896 | 50.140 | 59.148 | 88.678 | 292 | 46.35 | 12.65 |
| O | 1 | 1.908 | 49.732 | 58.754 | 88.428 | 285 | 45.46 | 12.37 |
| O | 1 | 1.883 | 45.009 | 55.490 | 86.538 | 234 | 38.03 | 10.22 |
| O | 2 | 1.861 | 40.507 | 53.497 | 85.515 | 208 | 33.49 | 9.06 |
| O | 1 | 1.843 | 43.595 | 55.474 | 86.650 | 238 | 37.99 | 10.35 |
| O | 2 | 1.895 | 50.828 | 59.613 | 88.945 | 299 | 47.41 | 12.96 |
| O | 2 | 1.889 | 51.115 | 59.846 | 89.089 | 303 | 47.94 | 13.12 |
| O | 1 | 1.861 | 48.317 | 58.134 | 88.135 | 278 | 44.04 | 12.04 |
| O | 1 | 1.864 | 49.359 | 58.467 | 88.247 | 280 | 44.80 | 12.16 |
| O | 1 | 1.870 | 51.014 | 59.825 | 89.084 | 303 | 47.89 | 13.12 |
| O | 2 | 1.862 | 48.215 | 58.063 | 88.094 | 276 | 43.88 | 11.99 |
| O | 1 | 1.896 | 50.789 | 59.581 | 88.926 | 298 | 47.34 | 12.94 |
| O | 1 | 1.846 | 40.469 | 53.706 | 85.667 | 212 | 33.97 | 9.23 |
| O | 1 | 1.891 | 51.129 | 59.885 | 89.113 | 303 | 48.03 | 13.15 |
| O | 1 | 1.911 | 49.320 | 58.447 | 88.246 | 280 | 44.76 | 12.16 |
| O | 2 | 1.891 | 51.144 | 59.898 | 89.122 | 304 | 48.06 | 13.16 |
| O | 1 | 1.889 | 51.447 | 60.119 | 89.257 | 307 | 48.56 | 13.31 |
| O | 1 | 1.881 | 47.575 | 57.261 | 87.551 | 261 | 42.06 | 11.37 |
| O | 2 | 1.867 | 49.110 | 58.284 | 88.140 | 277 | 44.39 | 12.04 |
| O | 2 | 1.861 | 48.436 | 58.219 | 88.186 | 279 | 44.24 | 12.09 |
| O | 1 | 1.898 | 49.600 | 58.553 | 88.290 | 281 | 45.00 | 12.21 |
| O | 1 | 1.894 | 50.223 | 59.156 | 88.665 | 291 | 46.37 | 12.64 |
| O | 1 | 1.915 | 48.475 | 57.943 | 87.966 | 272 | 43.61 | 11.84 |
| Co | 2 | 1.862 | 33.117 | 48.953 | 82.959 | 516 | 6.57 | 1.74 |
| Co | 2 | 1.798 | 32.467 | 48.804 | 82.888 | 510 | 6.47 | 1.72 |
| Co | 1 | 1.861 | 33.065 | 48.921 | 82.941 | 514 | 6.55 | 1.74 |
| Co | 1 | 1.881 | 32.980 | 48.929 | 82.943 | 515 | 6.55 | 1.74 |
| Co | 1 | 1.881 | 30.997 | 47.710 | 82.264 | 449 | 5.77 | 1.52 |
| Co | 2 | 1.861 | 33.199 | 49.004 | 82.988 | 519 | 6.60 | 1.75 |
| Co | 2 | 1.881 | 32.982 | 48.932 | 82.945 | 515 | 6.55 | 1.74 |
| Co | 1 | 1.908 | 21.932 | 43.554 | 80.050 | 237 | 3.08 | 0.80 |
| Co | 1 | 1.906 | 21.597 | 43.419 | 79.977 | 230 | 3.00 | 0.78 |
| Co | 1 | 1.915 | 21.980 | 43.547 | 80.044 | 236 | 3.08 | 0.80 |
| Co | 1 | 1.862 | 33.104 | 48.944 | 82.954 | 516 | 6.56 | 1.74 |
| Co | 1 | 1.870 | 34.039 | 49.558 | 83.303 | 550 | 6.96 | 1.85 |
| Co | 1 | 1.881 | 31.000 | 47.712 | 82.265 | 449 | 5.77 | 1.52 |
| Co | 1 | 1.846 | 22.588 | 43.851 | 80.199 | 251 | 3.27 | 0.85 |
| Co | 1 | 1.904 | 21.859 | 43.519 | 80.031 | 235 | 3.06 | 0.80 |
| Co | 1 | 1.891 | 33.785 | 49.379 | 83.198 | 540 | 6.84 | 1.82 |
| Co | 1 | 1.870 | 28.185 | 46.412 | 81.558 | 380 | 4.93 | 1.29 |
| Co | 1 | 1.864 | 32.700 | 48.905 | 82.941 | 515 | 6.54 | 1.74 |
| Co | 1 | 1.843 | 21.920 | 43.400 | 79.949 | 227 | 2.98 | 0.77 |
| Co | 1 | 1.896 | 29.028 | 46.571 | 81.631 | 387 | 5.03 | 1.31 |
| Pb | 1 | 2.349 | 7.384 | 39.326 | 77.833 | 91 | 0.10 | 0.03 |
| Pb | 1 | 2.562 | 6.522 | 39.213 | 77.776 | 72 | 0.08 | 0.02 |

### Limits

As a test, six supercells were drawn from the harmonic phonons' own distribution of displacements, with zero-point motion. This is the rms force that the harmonic constants miss in them, as a share of the whole, at the first of 100, 300 and 600 K where it passes 40%. The test's supercell is smaller than the phonons', and has harmonic constants of its own. A large share need not shift an element's mean frequency much.

| T (K) | All atoms of S8 | O | Co | Pb |
| --- | --- | --- | --- | --- |
| 600 | 26% | 26% | 26% | 47% |

The motion is harmonic, so the peaks are symmetric. These values have no error bar of their own. The potential has no spins, so magnetic order, its heat capacity and its coupling to the lattice are left out. For Pb in S8 47% of the rms force isn't harmonic at 600 K, so that element's motion is rough from there. No separate long-range electric term is added to the phonons, so the splitting of longitudinal from transverse optical modes is missing at Γ and rough near it.
